# Simulated properties of Ca3Cr2Ga2O3F18, polymorph F1 (part 2 of 2)

The nominal charges in Ca3Cr2Ga2O3F18 are Ca +2, Cr +6, Ga +3, O -2 and F -1. A structure search gave the polymorphs and their orderings their names. “The learned potential” is the interatomic potential of that search. PET-MAD and PET-OMat are open learned potentials, and are named wherever they're used. Our DFT code, like VASP, is a plane-wave DFT code. These logs supplement a report on the compound, whose other calculations supply the inputs that aren't derived here.

F1-1, one ordering of polymorph F1, as partly relaxed in r²SCAN+rVV10 with no U, in fractional coordinates:
P1; a 7.190, b 9.075, c 12.587, α 70.2, β 80.9, γ 84.3
Ca 0.964 0.759 0.739
Ca 0.285 0.027 0.789
Ca 0.361 0.392 0.518
Ca 0.464 0.759 0.239
Ca 0.786 0.026 0.289
Ca 0.860 0.392 0.018
Cr 0.406 0.742 0.514
Cr 0.963 0.408 0.703
Cr 0.905 0.743 0.014
Cr 0.463 0.408 0.203
Ga 0.661 0.012 0.579
Ga 0.573 0.073 0.993
Ga 0.161 0.013 0.079
Ga 0.073 0.072 0.493
O 0.382 0.594 0.839
O 0.451 0.475 0.822
O 0.822 0.280 0.736
O 0.887 0.595 0.337
O 0.949 0.473 0.323
O 0.321 0.281 0.236
F 0.113 0.089 0.931
F 0.096 0.816 0.880
F 0.193 0.297 0.706
F 0.510 0.837 0.605
F 0.205 0.667 0.633
F 0.029 0.464 0.553
F 0.803 0.654 0.918
F 0.124 0.989 0.650
F 0.822 0.588 0.681
F 0.767 0.938 0.953
F 0.698 0.918 0.730
F 0.468 0.145 0.621
F 0.895 0.896 0.542
F 0.535 0.547 0.563
F 0.496 0.123 0.852
F 0.844 0.168 0.549
F 0.714 0.241 0.960
F 0.013 0.445 0.830
F 0.613 0.089 0.430
F 0.596 0.816 0.380
F 0.693 0.297 0.206
F 0.011 0.837 0.105
F 0.704 0.667 0.133
F 0.529 0.465 0.053
F 0.304 0.654 0.418
F 0.624 0.989 0.150
F 0.323 0.588 0.182
F 0.267 0.938 0.454
F 0.198 0.918 0.230
F 0.968 0.145 0.121
F 0.395 0.896 0.042
F 0.034 0.547 0.064
F 0.997 0.122 0.352
F 0.344 0.168 0.049
F 0.214 0.241 0.460
F 0.513 0.445 0.330
Ca has 6 to 8 F at 2.17–2.70 Å; Cr has 5 or 6 O/F at 1.52–1.96 Å; Ga has 6 F at 1.81–2.01 Å; O–O contacts of 1.21 Å.
By those neighbours, the Ca polyhedra share edges with one another and form chains; no two Cr share an anion; the Ga polyhedra share edges with one another and form isolated groups. All the bonds between cations and anions together form isolated groups and a three-dimensional network.

A calculation below may use another cell or other axes, or relax the structure again.

## Molecular dynamics of Ca3Cr2Ga2O3F18, polymorph F1

Classical molecular dynamics in a learned interatomic potential, by velocity Verlet with stochastic rescaling of the velocities and of the cell, which sample the constant-temperature, constant-pressure ensemble. It asks whether the structure survives heat, where it melts, and how its atoms move. The nuclei are classical, which overstates the heat capacity and the expansion of light or stiffly bound atoms near room temperature, and understates their motion. The potential has no explicit electrons or spins. The runs last tens of picoseconds in small boxes, so surviving them shows that nothing happens quickly, and says nothing of slow decomposition.

Polymorph F1 has several orderings. Only F1-1 was run, and it stands for orderings that have 85% of the weight at 300 K. No run is long enough for the orderings to come to equilibrium, so each keeps the one that it began with unless atoms are seen to move.

### The box

Relaxed again in the learned potential, the cell has 28 atoms, with a = 6.740, b = 7.232 and c = 9.098 Å, α = 94.9°, β = 105.4° and γ = 112.4°. Its volume is 13.808 Å³ per atom, 1.5% more than in r²SCAN+rVV10. This is the smallest cell with its shortest edges, and all directions below refer to it.

| Atom | Element | x | y | z |
| --- | --- | --- | --- | --- |
| 1 | O | 0.3212 | 0.7761 | 0.5942 |
| 2 | O | 0.3501 | 0.7244 | 0.4749 |
| 3 | O | 0.5313 | 0.4448 | 0.2842 |
| 4 | F | 0.1351 | 0.9479 | 0.0886 |
| 5 | F | 0.2418 | 0.0299 | 0.8196 |
| 6 | F | 0.5896 | 0.1041 | 0.2940 |
| 7 | F | 0.7952 | 0.8873 | 0.8405 |
| 8 | F | 0.7317 | 0.1624 | 0.6696 |
| 9 | F | 0.8952 | 0.4126 | 0.4623 |
| 10 | F | 0.1609 | 0.2764 | 0.6540 |
| 11 | F | 0.7009 | 0.2283 | 0.9899 |
| 12 | F | 0.6377 | 0.4934 | 0.5870 |
| 13 | F | 0.0875 | 0.2794 | 0.9351 |
| 14 | F | 0.5435 | 0.5774 | 0.9194 |
| 15 | F | 0.7606 | 0.9071 | 0.1456 |
| 16 | F | 0.9104 | 0.5620 | 0.8971 |
| 17 | F | 0.8748 | 0.9097 | 0.5506 |
| 18 | F | 0.2906 | 0.6449 | 0.1152 |
| 19 | F | 0.9000 | 0.6011 | 0.1640 |
| 20 | F | 0.0816 | 0.3238 | 0.2354 |
| 21 | F | 0.3408 | 0.1592 | 0.4451 |
| 22 | Ca | 0.5221 | 0.3033 | 0.7611 |
| 23 | Ca | 0.4264 | 0.9297 | 0.0311 |
| 24 | Ca | 0.9672 | 0.1225 | 0.3900 |
| 25 | Cr | 0.9720 | 0.0831 | 0.7438 |
| 26 | Cr | 0.5978 | 0.3328 | 0.4105 |
| 27 | Ga | 0.8414 | 0.7583 | 0.0132 |
| 28 | Ga | 0.0121 | 0.4327 | 0.0689 |

It was repeated 3×2×2 times, which gives 336 atoms and a box 13.1 Å wide at its narrowest. The time step was 2 fs, set by the lightest atom.

### Heating until it flows

Three independent runs began at 100 K and were heated at 20 K/ps at zero pressure, with the cell free to change size and shape. The first run's table has every element. Each row is a mean over 2 ps. An element's order is the projection of its 20 strongest Bragg amplitudes on those of the crystal at rest, Re Σ F(hkl) F₀(hkl)* / Σ |F₀(hkl)|². Vibration lowers it gently, and melting takes it to 0. Its move is the mean squared shift, in Å², of its atoms' mean positions since two rows before. The order counts as lost from where its mean over the atoms stays under 0.25, which sliding layers or turning groups can bring about too. The box flows from where every element's move stays over 1.5 Å².

| T (K) | Enthalpy (meV/atom) | V (Å³/atom) | O order | F order | Ca order | Cr order | Ga order | Mean order | O move | F move | Ca move | Cr move | Ga move |
| --- | --- | --- | --- | --- | --- | --- | --- | --- | --- | --- | --- | --- | --- |
| 120 | 0.0 | 13.947 | 0.94 | 0.98 | 0.99 | 0.99 | 1.00 | 0.98 | 0.00 | 0.00 | 0.00 | 0.00 | 0.00 |
| 160 | 10.4 | 13.968 | 0.92 | 0.97 | 0.99 | 0.99 | 0.99 | 0.97 | 0.05 | 0.00 | 0.00 | 0.00 | 0.00 |
| 200 | 22.4 | 14.003 | 0.88 | 0.96 | 0.98 | 0.99 | 0.99 | 0.96 | 0.17 | 0.00 | 0.00 | 0.00 | 0.00 |
| 240 | 31.2 | 13.973 | 0.88 | 0.96 | 0.98 | 0.99 | 0.99 | 0.96 | 0.30 | 0.00 | 0.00 | 0.00 | 0.00 |
| 280 | 42.2 | 14.125 | 0.86 | 0.94 | 0.98 | 0.98 | 0.98 | 0.94 | 0.33 | 0.00 | 0.00 | 0.00 | 0.00 |
| 320 | 53.1 | 14.137 | 0.84 | 0.94 | 0.97 | 0.98 | 0.98 | 0.94 | 0.10 | 0.00 | 0.00 | 0.00 | 0.00 |
| 360 | 61.9 | 14.199 | 0.84 | 0.93 | 0.97 | 0.98 | 0.98 | 0.93 | 0.18 | 0.00 | 0.00 | 0.00 | 0.00 |
| 400 | 74.5 | 14.167 | 0.79 | 0.93 | 0.97 | 0.97 | 0.98 | 0.92 | 0.26 | 0.00 | 0.00 | 0.00 | 0.00 |
| 440 | 84.7 | 14.247 | 0.81 | 0.91 | 0.96 | 0.97 | 0.98 | 0.92 | 0.20 | 0.00 | 0.00 | 0.00 | 0.00 |
| 480 | 97.3 | 14.303 | 0.79 | 0.91 | 0.95 | 0.96 | 0.98 | 0.91 | 0.18 | 0.00 | 0.00 | 0.00 | 0.00 |
| 520 | 102.6 | 14.227 | 0.77 | 0.90 | 0.95 | 0.96 | 0.97 | 0.90 | 0.19 | 0.00 | 0.00 | 0.00 | 0.00 |
| 560 | 113.4 | 14.290 | 0.75 | 0.89 | 0.95 | 0.96 | 0.97 | 0.89 | 0.30 | 0.00 | 0.00 | 0.00 | 0.00 |
| 600 | 122.8 | 14.355 | 0.75 | 0.88 | 0.94 | 0.95 | 0.97 | 0.89 | 0.27 | 0.00 | 0.00 | 0.00 | 0.00 |
| 640 | 138.7 | 14.371 | 0.76 | 0.87 | 0.94 | 0.95 | 0.97 | 0.88 | 0.23 | 0.00 | 0.00 | 0.00 | 0.00 |
| 680 | 148.7 | 14.413 | 0.73 | 0.86 | 0.92 | 0.95 | 0.96 | 0.87 | 0.12 | 0.00 | 0.01 | 0.00 | 0.00 |
| 720 | 155.3 | 14.421 | 0.74 | 0.86 | 0.93 | 0.95 | 0.96 | 0.87 | 0.07 | 0.01 | 0.00 | 0.01 | 0.00 |
| 760 | 169.8 | 14.538 | 0.70 | 0.83 | 0.91 | 0.94 | 0.95 | 0.84 | 0.11 | 0.01 | 0.01 | 0.01 | 0.00 |
| 800 | 176.6 | 14.632 | 0.70 | 0.82 | 0.91 | 0.93 | 0.96 | 0.83 | 0.14 | 0.01 | 0.01 | 0.01 | 0.00 |
| 840 | 192.5 | 14.638 | 0.69 | 0.82 | 0.90 | 0.93 | 0.95 | 0.83 | 0.15 | 0.01 | 0.01 | 0.01 | 0.00 |
| 880 | 209.2 | 14.595 | 0.71 | 0.79 | 0.89 | 0.92 | 0.95 | 0.81 | 0.11 | 0.01 | 0.01 | 0.01 | 0.00 |
| 920 | 214.8 | 14.733 | 0.68 | 0.79 | 0.87 | 0.92 | 0.95 | 0.80 | 0.09 | 0.01 | 0.01 | 0.01 | 0.01 |
| 960 | 231.6 | 14.840 | 0.65 | 0.75 | 0.86 | 0.90 | 0.93 | 0.77 | 0.11 | 0.02 | 0.02 | 0.02 | 0.01 |
| 1000 | 248.4 | 14.945 | 0.64 | 0.75 | 0.87 | 0.90 | 0.94 | 0.78 | 0.17 | 0.02 | 0.01 | 0.01 | 0.01 |
| 1040 | 256.5 | 15.088 | 0.61 | 0.75 | 0.86 | 0.90 | 0.93 | 0.77 | 0.14 | 0.02 | 0.03 | 0.02 | 0.01 |
| 1080 | 267.7 | 15.116 | 0.60 | 0.72 | 0.84 | 0.90 | 0.93 | 0.75 | 0.21 | 0.03 | 0.03 | 0.02 | 0.01 |
| 1120 | 278.4 | 15.196 | 0.63 | 0.73 | 0.86 | 0.90 | 0.93 | 0.76 | 0.16 | 0.03 | 0.02 | 0.03 | 0.01 |
| 1160 | 283.8 | 15.191 | 0.62 | 0.68 | 0.84 | 0.89 | 0.92 | 0.72 | 0.18 | 0.04 | 0.05 | 0.02 | 0.02 |
| 1200 | 294.0 | 15.225 | 0.58 | 0.68 | 0.83 | 0.88 | 0.92 | 0.71 | 0.20 | 0.15 | 0.05 | 0.03 | 0.02 |
| 1240 | 304.3 | 15.174 | 0.62 | 0.67 | 0.84 | 0.88 | 0.91 | 0.71 | 0.14 | 0.13 | 0.04 | 0.02 | 0.03 |
| 1280 | 323.3 | 15.318 | 0.57 | 0.62 | 0.77 | 0.84 | 0.87 | 0.67 | 0.26 | 0.12 | 0.14 | 0.07 | 0.08 |
| 1320 | 353.9 | 15.786 | 0.53 | 0.40 | 0.64 | 0.75 | 0.74 | 0.49 | 0.43 | 0.78 | 0.35 | 0.18 | 0.26 |
| 1360 | 378.3 | 16.703 | 0.37 | 0.14 | 0.42 | 0.53 | 0.48 | 0.25 | 1.97 | 2.43 | 1.09 | 1.11 | 1.25 |
| 1400 | 409.8 | 17.226 | 0.23 | 0.08 | 0.25 | 0.34 | 0.24 | 0.15 | 5.69 | 4.84 | 1.79 | 2.49 | 2.98 |
| 1440 | 430.4 | 17.882 | 0.13 | 0.04 | 0.14 | 0.20 | 0.17 | 0.08 | 12.22 | 6.37 | 3.22 | 3.67 | 3.74 |
| 1480 | 445.8 | 18.763 | 0.05 | 0.03 | 0.07 | 0.11 | 0.13 | 0.05 | 13.32 | 6.95 | 4.63 | 3.27 | 3.86 |
| 1520 | 472.5 | 19.079 | 0.04 | 0.01 | 0.07 | 0.06 | 0.06 | 0.03 | 18.48 | 6.39 | 5.27 | 2.60 | 4.47 |
| 1560 | 481.9 | 19.390 | 0.01 | 0.01 | 0.05 | 0.01 | 0.05 | 0.01 | 18.57 | 7.60 | 5.74 | 4.68 | 5.54 |
| 1600 | 491.8 | 19.126 | 0.01 | 0.01 | -0.02 | 0.02 | 0.01 | 0.01 | 29.88 | 8.61 | 4.44 | 4.37 | 7.85 |

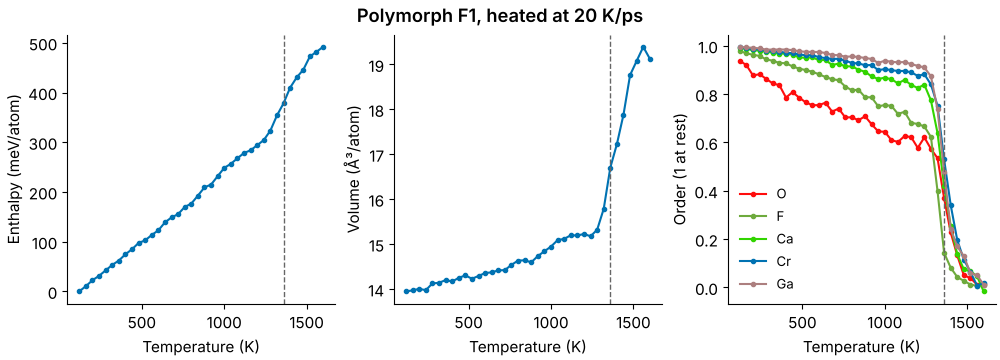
The enthalpy (from the first point), volume and each element's order as polymorph F1 is heated at 20 K/ps in the learned potential. The dashed line, at 1360 K, is where the order's mean over the atoms falls under 0.25 for good.

Heated at 20 K/ps, the crystal lost its order at about 1360 K, and all its atoms flowed from about 1400 K. A perfect crystal with no surface superheats at this rate, so it would melt below where it flowed.

Another run, with the order's mean over the atoms, and the least move among the elements:

| T (K) | Enthalpy (meV/atom) | V (Å³/atom) | Mean order | Move |
| --- | --- | --- | --- | --- |
| 120 | 0.0 | 13.905 | 0.97 | 0.00 |
| 160 | 10.7 | 13.949 | 0.97 | 0.00 |
| 200 | 20.7 | 14.004 | 0.96 | 0.00 |
| 240 | 30.8 | 14.059 | 0.95 | 0.00 |
| 280 | 43.0 | 14.113 | 0.94 | 0.00 |
| 320 | 53.3 | 14.182 | 0.94 | 0.00 |
| 360 | 64.3 | 14.175 | 0.93 | 0.00 |
| 400 | 72.7 | 14.184 | 0.93 | 0.00 |
| 440 | 83.0 | 14.087 | 0.91 | 0.00 |
| 480 | 90.3 | 14.259 | 0.90 | 0.00 |
| 520 | 104.1 | 14.369 | 0.89 | 0.00 |
| 560 | 116.3 | 14.383 | 0.89 | 0.00 |
| 600 | 125.6 | 14.356 | 0.88 | 0.00 |
| 640 | 135.7 | 14.430 | 0.87 | 0.00 |
| 680 | 143.6 | 14.438 | 0.87 | 0.00 |
| 720 | 155.9 | 14.483 | 0.85 | 0.00 |
| 760 | 166.6 | 14.447 | 0.87 | 0.00 |
| 800 | 184.1 | 14.621 | 0.84 | 0.00 |
| 840 | 194.8 | 14.655 | 0.83 | 0.00 |
| 880 | 206.3 | 14.791 | 0.81 | 0.01 |
| 920 | 223.5 | 14.721 | 0.81 | 0.01 |
| 960 | 223.3 | 14.798 | 0.81 | 0.01 |
| 1000 | 248.9 | 15.248 | 0.79 | 0.01 |
| 1040 | 252.9 | 14.989 | 0.76 | 0.01 |
| 1080 | 270.9 | 15.011 | 0.73 | 0.01 |
| 1120 | 284.8 | 15.004 | 0.72 | 0.02 |
| 1160 | 299.6 | 15.170 | 0.66 | 0.04 |
| 1200 | 304.6 | 15.369 | 0.63 | 0.10 |
| 1240 | 329.2 | 15.586 | 0.61 | 0.06 |
| 1280 | 345.7 | 15.567 | 0.52 | 0.19 |
| 1320 | 350.5 | 15.808 | 0.42 | 0.24 |
| 1360 | 376.4 | 15.926 | 0.28 | 0.59 |
| 1400 | 403.5 | 16.271 | 0.10 | 2.07 |
| 1440 | 433.5 | 16.933 | 0.03 | 4.03 |
| 1480 | 453.1 | 17.407 | 0.02 | 4.03 |
| 1520 | 449.4 | 18.164 | 0.00 | 4.07 |
| 1560 | 486.8 | 18.349 | 0.00 | 5.15 |
| 1600 | 501.3 | 17.965 | 0.01 | 5.07 |

Another run, with the order's mean over the atoms, and the least move among the elements:

| T (K) | Enthalpy (meV/atom) | V (Å³/atom) | Mean order | Move |
| --- | --- | --- | --- | --- |
| 120 | 0.0 | 13.850 | 0.98 | 0.00 |
| 160 | 8.9 | 13.925 | 0.97 | 0.00 |
| 200 | 18.9 | 13.995 | 0.96 | 0.00 |
| 240 | 28.3 | 13.981 | 0.95 | 0.00 |
| 280 | 40.4 | 14.066 | 0.94 | 0.00 |
| 320 | 52.6 | 14.117 | 0.93 | 0.00 |
| 360 | 63.6 | 14.095 | 0.93 | 0.00 |
| 400 | 71.8 | 14.128 | 0.92 | 0.00 |
| 440 | 80.3 | 14.172 | 0.92 | 0.00 |
| 480 | 96.5 | 14.295 | 0.90 | 0.00 |
| 520 | 105.6 | 14.244 | 0.89 | 0.00 |
| 560 | 112.3 | 14.301 | 0.89 | 0.00 |
| 600 | 126.7 | 14.459 | 0.88 | 0.00 |
| 640 | 134.7 | 14.369 | 0.87 | 0.00 |
| 680 | 149.1 | 14.394 | 0.86 | 0.00 |
| 720 | 157.7 | 14.417 | 0.85 | 0.00 |
| 760 | 170.3 | 14.595 | 0.86 | 0.00 |
| 800 | 178.8 | 14.647 | 0.85 | 0.01 |
| 840 | 192.5 | 14.638 | 0.83 | 0.00 |
| 880 | 213.2 | 14.800 | 0.79 | 0.01 |
| 920 | 215.7 | 14.799 | 0.80 | 0.01 |
| 960 | 233.4 | 15.045 | 0.80 | 0.01 |
| 1000 | 246.2 | 15.225 | 0.77 | 0.01 |
| 1040 | 245.0 | 15.024 | 0.79 | 0.01 |
| 1080 | 260.1 | 14.981 | 0.77 | 0.01 |
| 1120 | 272.3 | 15.074 | 0.74 | 0.01 |
| 1160 | 289.6 | 15.121 | 0.72 | 0.03 |
| 1200 | 301.1 | 15.037 | 0.73 | 0.03 |
| 1240 | 308.2 | 15.224 | 0.71 | 0.05 |
| 1280 | 334.0 | 15.402 | 0.57 | 0.14 |
| 1320 | 346.3 | 15.646 | 0.44 | 0.28 |
| 1360 | 381.8 | 16.158 | 0.30 | 0.56 |
| 1400 | 399.2 | 16.872 | 0.16 | 1.13 |
| 1440 | 430.4 | 17.185 | 0.13 | 2.10 |
| 1480 | 441.7 | 17.997 | 0.07 | 3.16 |
| 1520 | 458.8 | 18.788 | 0.02 | 6.04 |
| 1560 | 483.4 | 18.989 | 0.01 | 5.39 |
| 1600 | 498.2 | 19.134 | 0.01 | 6.31 |
| 1640 | 514.4 | 19.142 | 0.00 | 9.05 |

Read in the same way, the runs give:

| Run | Order lost (K) | Flows (K) |
| --- | --- | --- |
| 1 | 1360 | 1400 |
| 2 | 1400 | 1400 |
| 3 | 1400 | 1440 |

Over 3 independent heating runs the order was lost at 1387 ± 20 K. That error is the runs' scatter, and leaves out the potential's own. It is the standard error of the mean, or half the step between rows if that is larger.

### The crystal beside its own melt

A second copy of the box was melted, and cooled to 1000 K. That melt and the crystal were each followed there for 8 ps at zero pressure. The enthalpy is from the crystal at rest. Errors are from five blocks, and are doubled, since blocks so short are correlated.

|  | Enthalpy (meV/atom) | V (Å³/atom) |
| --- | --- | --- |
| Crystal | 275.9 ± 3.7 | 14.975 ± 0.038 |
| Melt | 323.9 ± 7.4 | 17.275 ± 0.363 |

So the heat of melting at that temperature is 323.9 − 275.9 = 48 ± 8 meV per atom, and the volume changes by 17.275/14.975 − 1 = 15%. A melt that is thick at that temperature may not have had time to settle, which those errors leave out.

A surface takes away the barrier to melting, so such a melt was stacked on a slab of the crystal 35.3 Å thick, cut across the c axis where that leaves the least dipole. That gave 1008 atoms, 56.0 Å long, with two interfaces of 284 Å². Copies settled for 4 ps at each temperature and then ran for 40 ps at zero pressure. Melting takes up heat and freezing gives it out, so the enthalpy shows which side grows. The table has it in meV per atom, from the mean of each run's first three values.

| Time (ps) | 810 K | 910 K | 1010 K | 1110 K | 1210 K | 1310 K |
| --- | --- | --- | --- | --- | --- | --- |
| 1 | 1.4 | 5.8 | 1.6 | 1.2 | -2.2 | -4.1 |
| 3 | -1.3 | -1.5 | 1.5 | -1.3 | 0.5 | 0.4 |
| 5 | -0.1 | -4.3 | -3.1 | 0.1 | 1.6 | 3.8 |
| 7 | 1.2 | -9.1 | -3.9 | 8.1 | 0.5 | 9.8 |
| 9 | 2.8 | -9.2 | -2.9 | 9.7 | 0.3 | 10.9 |
| 11 | -1.3 | -4.4 | -2.3 | 10.2 | -4.0 | 15.0 |
| 13 | 0.2 | 2.3 | 1.4 | 9.6 | 4.4 | 23.4 |
| 15 | -5.4 | -3.2 | -2.0 | 7.5 | 7.7 | 17.9 |
| 17 | -2.3 | -10.3 | -8.3 | 9.2 | 8.5 | 11.9 |
| 19 | -0.9 | -5.8 | -2.8 | 15.7 | 15.2 | 24.0 |
| 21 | -1.2 | -7.9 | -3.0 | 20.8 | 15.2 | 24.4 |
| 23 | -0.9 | -8.7 | 2.8 | 14.5 | 10.0 | 22.7 |
| 25 | 4.1 | -4.9 | -3.2 | 16.1 | 12.3 | 18.3 |
| 27 | 1.2 | -10.9 | -4.6 | 10.1 | 13.3 | 20.4 |
| 29 | -1.3 | -9.3 | -6.6 | 22.2 | 14.6 | 12.0 |
| 31 | -6.3 | -9.0 | -2.8 | 22.5 | 9.2 | 14.6 |
| 33 | -1.9 | -7.6 | 1.8 | 18.3 | 6.5 | 23.5 |
| 35 | 0.8 | -7.4 | 3.3 | 15.8 | 11.3 | 22.6 |
| 37 | 0.0 | -10.8 | 2.6 | 19.2 | 10.0 | 21.1 |
| 39 | -2.5 | -7.2 | 1.7 | 20.1 | 8.3 | 24.4 |

The mean of the last three values, over the heat of melting of 48 meV per atom, is the run's rise, which is about the share of the box that melted between those times. It misses what melted sooner, so it can be small in a hot run whose slab has gone. Its error is from the scatter between successive values, taken 1.6 times since they are correlated. The table also gives the share of each element's atoms in the slab that ended within 1.5 Å of where they began, and the share of the melt's atoms within 0.7 Å of the crystal's lattice, carried on beyond its faces, at the start and at the end. A run melts if its rise is over 6% and over twice its error. If instead no element kept 30% of its places, its slab counts as gone, by melting while it settled, provided that a colder run melted. Otherwise it has only left its places, as sliding would do too. It grows if half the melt ends on the lattice, or if the enthalpy fell by 6% and the share on the lattice rose by 10 points, since a cold melt also gives out heat by relaxing.

| T (K) | Rise (%) | O kept (%) | F kept (%) | Ca kept (%) | Cr kept (%) | Ga kept (%) | Melt on the lattice (%) | Verdict |
| --- | --- | --- | --- | --- | --- | --- | --- | --- |
| 810 | -1 ± 6 | 89 | 90 | 93 | 100 | 92 | 7 to 6 | steady |
| 910 | -18 ± 8 | 78 | 69 | 82 | 85 | 77 | 4 to 2 | steady |
| 1010 | 5 ± 7 | 68 | 64 | 75 | 83 | 79 | 6 to 4 | steady |
| 1110 | 38 ± 9 | 1 | 4 | 6 | 8 | 6 | 5 to 5 | melts |
| 1210 | 21 ± 7 | 3 | 4 | 8 | 8 | 10 | 3 to 2 | melts |
| 1310 | 47 ± 10 | 0 | 1 | 3 | 2 | 0 | 3 to 3 | melts |

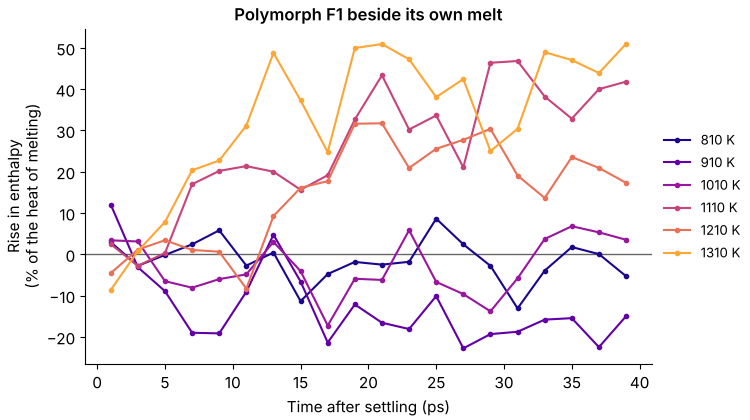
The enthalpy of a box of polymorph F1 and its melt against time, at 6 temperatures, from each run's start and as a share of the heat of melting. A rising line is melting, and a falling one is growth or a relaxing melt. A level line is a slab that neither melts nor grows, or one that has already gone.

Beside its own melt it melted from 1110 K, and at 1010 K did not clearly melt in 40 ps. It was never seen to grow, so the melting point may be well below 1110 K, and below runs in which the slab stood. A complex crystal grows far more slowly than it melts, and a slab this thin can melt a little below the bulk. This is melting to a liquid of the same composition, and a real sample may first split into other compounds, which takes longer than any of these runs.

### Runs at fixed temperatures

Independent runs began from the crystal at rest. Each settled for 10 ps and was measured for 20 ps at zero pressure, and then ran for 20 ps in its mean cell with a weak thermostat, so that the vibrations are undisturbed. The temperatures were chosen from the runs above. The enthalpy is measured from the crystal at rest, and errors are from five blocks.

| T set (K) | T found (K) | Enthalpy (meV/atom) | V (Å³/atom) | a (Å) | b (Å) | c (Å) | α (°) | β (°) | γ (°) |
| --- | --- | --- | --- | --- | --- | --- | --- | --- | --- |
| 300 | 302 | 79.1 ± 0.7 | 14.099 ± 0.020 | 6.767 ± 0.007 | 7.327 ± 0.005 | 9.119 ± 0.009 | 94.56 ± 0.23 | 105.11 ± 0.07 | 112.59 ± 0.13 |
| 475 | 476 | 125.5 ± 0.9 | 14.303 ± 0.012 | 6.774 ± 0.008 | 7.384 ± 0.017 | 9.142 ± 0.018 | 94.19 ± 0.43 | 104.63 ± 0.24 | 112.73 ± 0.10 |
| 650 | 651 | 173.1 ± 0.6 | 14.484 ± 0.035 | 6.796 ± 0.013 | 7.415 ± 0.006 | 9.143 ± 0.012 | 93.49 ± 0.47 | 105.13 ± 0.15 | 112.06 ± 0.08 |
| 850 | 846 | 228.3 ± 3.0 | 14.740 ± 0.058 | 6.820 ± 0.008 | 7.418 ± 0.014 | 9.196 ± 0.031 | 94.13 ± 0.26 | 105.18 ± 0.19 | 110.75 ± 0.20 |
| 1025 | 1033 | 281.1 ± 1.6 | 14.926 ± 0.063 | 6.849 ± 0.015 | 7.432 ± 0.034 | 9.223 ± 0.019 | 94.06 ± 0.36 | 104.01 ± 0.34 | 111.20 ± 0.29 |

A run that is still changing shows a drift. These are successive tenths of each measured stretch, as the enthalpy in meV per atom and V in Å³ per atom.

| Tenth | 300 K | 475 K | 650 K | 850 K | 1025 K |
| --- | --- | --- | --- | --- | --- |
| 1 | 78.3, 14.138 | 128.9, 14.199 | 178.0, 14.417 | 226.3, 14.611 | 273.7, 14.661 |
| 2 | 77.6, 14.050 | 125.9, 14.356 | 170.2, 14.483 | 228.6, 14.630 | 287.2, 14.780 |
| 3 | 81.9, 14.172 | 120.9, 14.295 | 170.1, 14.628 | 234.4, 14.953 | 291.4, 14.935 |
| 4 | 81.1, 14.087 | 124.9, 14.332 | 177.3, 14.609 | 240.6, 14.927 | 271.2, 14.884 |
| 5 | 78.0, 14.019 | 124.3, 14.240 | 178.6, 14.545 | 233.5, 14.774 | 282.0, 14.971 |
| 6 | 78.0, 14.087 | 127.1, 14.307 | 166.8, 14.432 | 230.9, 14.815 | 284.0, 15.265 |
| 7 | 76.4, 14.089 | 127.5, 14.299 | 172.9, 14.402 | 226.4, 14.630 | 286.0, 15.007 |
| 8 | 79.5, 14.029 | 127.0, 14.377 | 169.1, 14.476 | 217.2, 14.664 | 284.3, 14.912 |
| 9 | 79.9, 14.158 | 121.0, 14.269 | 171.3, 14.415 | 221.6, 14.670 | 281.7, 15.009 |
| 10 | 80.0, 14.155 | 127.7, 14.353 | 176.9, 14.432 | 223.8, 14.723 | 269.4, 14.835 |

Straight lines were put through the runs at 300, 475, 650, 850 and 1025 K. They take the two coldest runs, and further ones for as long as the framework stands, no element diffuses and the relaxed frame stays within 3 meV per atom of the coldest's (below). A line's slope is Σ (T − T̄) y / Σ (T − T̄)², where T is the temperature found and Σ (T − T̄)² = 335813 K². With y = ln V, the volume's expansion is 26.427/335813 = 79 ± 5 × 10⁻⁶/K. The same for a, b and c gives 17 ± 3, 18 ± 5 and 16 ± 3 × 10⁻⁶/K. With y the enthalpy in meV, the heat capacity is 92934/335813 = 0.2767 meV/K per atom, or 3.21 ± 0.03 k. The errors are from the blocks' errors, or from the points' scatter about the line where that is larger. These are means over that range with classical nuclei, and a classical harmonic crystal has exactly 3 k.

### Whether it survives

The last frame of each run was relaxed at 0 K, cell and all. A crystal that only vibrated returns to its starting energy, one that gathered defects ends above it, and an end below it is a lower structure or distortion that this box can hold. The framework counts as standing if the order's mean over the atoms is over 0.2 and some element's is over 0.3.

| T (K) | O order | F order | Ca order | Cr order | Ga order | Mean order | Relaxed energy (meV/atom) | Relaxed V (Å³/atom) | Atoms off their sites |
| --- | --- | --- | --- | --- | --- | --- | --- | --- | --- |
| 300 | 0.84 | 0.94 | 0.97 | 0.98 | 0.99 | 0.94 | 0.0 | 13.810 | 0 |
| 475 | 0.76 | 0.89 | 0.95 | 0.96 | 0.97 | 0.90 | 0.0 | 13.811 | 0 |
| 650 | 0.75 | 0.85 | 0.93 | 0.94 | 0.96 | 0.86 | 0.2 | 13.819 | 2 O |
| 850 | 0.69 | 0.81 | 0.90 | 0.93 | 0.95 | 0.83 | 0.2 | 13.821 | 3 O |
| 1025 | 0.65 | 0.75 | 0.86 | 0.91 | 0.93 | 0.77 | 0.2 | 13.817 | 2 O |

The framework stood for 50 ps at 300, 475, 650, 850 and 1025 K. Relaxed at 0 K, the last frame from 300 and 475 K returned to the starting structure. That from 850 K ended level with the starting structure, with 3 atoms more than 0.7 Å from any starting site of their element, and 650 and 1025 K gave such a state too. Most O atoms were at some time over 1 Å from their first site at 300, 475, 650, 850 and 1025 K, though no D was resolved. Wide swings, groups that turn or tilt, and a few hops can each do that. No element's own diffusion was resolved while the framework stood.

### Thermal motion

The atoms' paths were followed over the last 40 ps of each run.

The mean squared displacement of O, in Å²:

| Time (ps) | 300 K | 475 K | 650 K | 850 K | 1025 K |
| --- | --- | --- | --- | --- | --- |
| 0.05 | 0.080 | 0.131 | 0.174 | 0.220 | 0.276 |
| 0.10 | 0.244 | 0.401 | 0.526 | 0.660 | 0.825 |
| 0.15 | 0.433 | 0.706 | 0.921 | 1.143 | 1.416 |
| 0.25 | 0.693 | 1.106 | 1.420 | 1.711 | 2.097 |
| 0.45 | 0.885 | 1.293 | 1.584 | 1.758 | 2.205 |
| 0.75 | 0.770 | 1.143 | 1.335 | 1.509 | 1.915 |
| 1.35 | 0.801 | 1.170 | 1.436 | 1.581 | 1.934 |
| 2.30 | 0.832 | 1.195 | 1.402 | 1.542 | 1.922 |
| 4.00 | 0.910 | 1.236 | 1.414 | 1.560 | 1.938 |
| 6.00 | 0.983 | 1.262 | 1.411 | 1.539 | 1.919 |
| 8.00 | 0.994 | 1.236 | 1.387 | 1.585 | 1.940 |
| 10.00 | 0.959 | 1.173 | 1.447 | 1.544 | 1.910 |
| 12.00 | 0.919 | 1.251 | 1.389 | 1.615 | 1.953 |
| 14.00 | 0.992 | 1.204 | 1.379 | 1.602 | 2.048 |
| 16.00 | 1.095 | 1.221 | 1.478 | 1.671 | 1.920 |

The mean squared displacement of F, in Å²:

| Time (ps) | 300 K | 475 K | 650 K | 850 K | 1025 K |
| --- | --- | --- | --- | --- | --- |
| 0.05 | 0.048 | 0.078 | 0.107 | 0.139 | 0.172 |
| 0.10 | 0.079 | 0.131 | 0.182 | 0.240 | 0.304 |
| 0.15 | 0.095 | 0.157 | 0.224 | 0.300 | 0.388 |
| 0.25 | 0.107 | 0.177 | 0.260 | 0.357 | 0.470 |
| 0.45 | 0.107 | 0.179 | 0.271 | 0.376 | 0.508 |
| 0.75 | 0.083 | 0.144 | 0.222 | 0.327 | 0.460 |
| 1.35 | 0.094 | 0.161 | 0.234 | 0.327 | 0.437 |
| 2.30 | 0.094 | 0.160 | 0.230 | 0.324 | 0.451 |
| 4.00 | 0.093 | 0.154 | 0.231 | 0.331 | 0.469 |
| 6.00 | 0.092 | 0.153 | 0.225 | 0.329 | 0.462 |
| 8.00 | 0.092 | 0.152 | 0.229 | 0.327 | 0.481 |
| 10.00 | 0.092 | 0.155 | 0.231 | 0.339 | 0.481 |
| 12.00 | 0.092 | 0.152 | 0.237 | 0.320 | 0.496 |
| 14.00 | 0.091 | 0.159 | 0.235 | 0.328 | 0.524 |
| 16.00 | 0.097 | 0.145 | 0.243 | 0.326 | 0.522 |

The mean squared displacement of Ca, in Å²:

| Time (ps) | 300 K | 475 K | 650 K | 850 K | 1025 K |
| --- | --- | --- | --- | --- | --- |
| 0.05 | 0.032 | 0.052 | 0.071 | 0.094 | 0.115 |
| 0.10 | 0.059 | 0.100 | 0.142 | 0.191 | 0.244 |
| 0.15 | 0.069 | 0.118 | 0.174 | 0.237 | 0.310 |
| 0.25 | 0.081 | 0.139 | 0.210 | 0.291 | 0.386 |
| 0.45 | 0.078 | 0.135 | 0.212 | 0.307 | 0.415 |
| 0.75 | 0.063 | 0.113 | 0.179 | 0.271 | 0.386 |
| 1.35 | 0.071 | 0.125 | 0.188 | 0.268 | 0.361 |
| 2.30 | 0.070 | 0.126 | 0.183 | 0.270 | 0.372 |
| 4.00 | 0.068 | 0.121 | 0.182 | 0.277 | 0.381 |
| 6.00 | 0.068 | 0.117 | 0.187 | 0.279 | 0.385 |
| 8.00 | 0.067 | 0.119 | 0.181 | 0.284 | 0.383 |
| 10.00 | 0.064 | 0.113 | 0.188 | 0.291 | 0.365 |
| 12.00 | 0.069 | 0.119 | 0.181 | 0.270 | 0.375 |
| 14.00 | 0.068 | 0.118 | 0.200 | 0.280 | 0.365 |
| 16.00 | 0.072 | 0.117 | 0.189 | 0.256 | 0.357 |

The mean squared displacement of Cr, in Å²:

| Time (ps) | 300 K | 475 K | 650 K | 850 K | 1025 K |
| --- | --- | --- | --- | --- | --- |
| 0.05 | 0.016 | 0.026 | 0.036 | 0.046 | 0.058 |
| 0.10 | 0.038 | 0.061 | 0.085 | 0.108 | 0.137 |
| 0.15 | 0.060 | 0.097 | 0.136 | 0.173 | 0.223 |
| 0.25 | 0.087 | 0.142 | 0.205 | 0.260 | 0.344 |
| 0.45 | 0.090 | 0.151 | 0.223 | 0.291 | 0.406 |
| 0.75 | 0.058 | 0.102 | 0.157 | 0.228 | 0.328 |
| 1.35 | 0.073 | 0.125 | 0.176 | 0.226 | 0.311 |
| 2.30 | 0.073 | 0.122 | 0.168 | 0.226 | 0.316 |
| 4.00 | 0.071 | 0.112 | 0.165 | 0.234 | 0.333 |
| 6.00 | 0.069 | 0.116 | 0.161 | 0.236 | 0.322 |
| 8.00 | 0.070 | 0.111 | 0.162 | 0.236 | 0.318 |
| 10.00 | 0.065 | 0.111 | 0.176 | 0.234 | 0.325 |
| 12.00 | 0.069 | 0.107 | 0.160 | 0.232 | 0.326 |
| 14.00 | 0.070 | 0.119 | 0.167 | 0.231 | 0.310 |
| 16.00 | 0.073 | 0.104 | 0.165 | 0.228 | 0.316 |

The mean squared displacement of Ga, in Å²:

| Time (ps) | 300 K | 475 K | 650 K | 850 K | 1025 K |
| --- | --- | --- | --- | --- | --- |
| 0.05 | 0.016 | 0.026 | 0.036 | 0.047 | 0.057 |
| 0.10 | 0.034 | 0.056 | 0.078 | 0.103 | 0.127 |
| 0.15 | 0.046 | 0.075 | 0.108 | 0.145 | 0.180 |
| 0.25 | 0.058 | 0.094 | 0.139 | 0.194 | 0.243 |
| 0.45 | 0.054 | 0.091 | 0.142 | 0.204 | 0.268 |
| 0.75 | 0.041 | 0.072 | 0.114 | 0.177 | 0.244 |
| 1.35 | 0.047 | 0.082 | 0.121 | 0.174 | 0.219 |
| 2.30 | 0.047 | 0.082 | 0.118 | 0.172 | 0.230 |
| 4.00 | 0.046 | 0.078 | 0.115 | 0.177 | 0.236 |
| 6.00 | 0.045 | 0.077 | 0.112 | 0.174 | 0.228 |
| 8.00 | 0.047 | 0.073 | 0.112 | 0.169 | 0.225 |
| 10.00 | 0.045 | 0.074 | 0.117 | 0.187 | 0.217 |
| 12.00 | 0.044 | 0.075 | 0.119 | 0.170 | 0.229 |
| 14.00 | 0.045 | 0.084 | 0.117 | 0.172 | 0.232 |
| 16.00 | 0.050 | 0.071 | 0.125 | 0.171 | 0.222 |

U is the variance of an atom's position along one direction, for the atoms that kept to one site, with their mean position over each picosecond within 1 Å of it, and B = 8π²U is the thermal factor that diffraction would measure. Their errors are from the scatter among copies of one site, and from how far the run was off its temperature, and are doubled, since the copies don't move independently. The counts and the furthest move compare an atom's mean position in the last picosecond with that in the first, so they leave out vibration and fast turning. D is a sixth of the slope of the mean squared displacement, between a tenth and four tenths of the run. It is resolved if it's over three times its error, from resampling the atoms, and ten atoms went beyond 2 Å, or if it's over twice its error and five went beyond 6 Å. The element then diffuses if two went beyond 6 Å, and otherwise D is an upper limit. Short of that, it changes place if any atom went beyond 2 Å, and strays if over a quarter of its atoms didn't keep to one site. Otherwise it vibrates, off its site if half its atoms ended over 0.5 Å from any.

| T (K) | Element | Atoms | Kept one site | Median from a site (Å) | U (Å²) | B (Å²) | Over 2 Å | Over 6 Å | Furthest (Å) | D (cm²/s) | Verdict |
| --- | --- | --- | --- | --- | --- | --- | --- | --- | --- | --- | --- |
| 300 | O | 36 | 12 | 0.20 | 0.0315 ± 0.0013 | 2.49 ± 0.11 | 0 | 0 | 1.3 | not resolved | strays |
| 300 | F | 216 | 216 | 0.04 | 0.0152 ± 0.0002 | 1.20 ± 0.02 | 0 | 0 | 0.2 | not resolved | vibrates |
| 300 | Ca | 36 | 36 | 0.04 | 0.0113 ± 0.0003 | 0.89 ± 0.02 | 0 | 0 | 0.1 | not resolved | vibrates |
| 300 | Cr | 24 | 24 | 0.04 | 0.0114 ± 0.0004 | 0.90 ± 0.03 | 0 | 0 | 0.1 | not resolved | vibrates |
| 300 | Ga | 24 | 24 | 0.03 | 0.0076 ± 0.0002 | 0.60 ± 0.02 | 0 | 0 | 0.1 | not resolved | vibrates |
| 475 | O | 36 | 12 | 0.36 | 0.0536 ± 0.0018 | 4.23 ± 0.14 | 0 | 0 | 1.5 | not resolved | strays |
| 475 | F | 216 | 216 | 0.07 | 0.0257 ± 0.0002 | 2.03 ± 0.02 | 0 | 0 | 0.2 | not resolved | vibrates |
| 475 | Ca | 36 | 36 | 0.07 | 0.0199 ± 0.0003 | 1.57 ± 0.02 | 0 | 0 | 0.2 | not resolved | vibrates |
| 475 | Cr | 24 | 24 | 0.08 | 0.0193 ± 0.0005 | 1.52 ± 0.04 | 0 | 0 | 0.2 | not resolved | vibrates |
| 475 | Ga | 24 | 24 | 0.04 | 0.0127 ± 0.0003 | 1.01 ± 0.02 | 0 | 0 | 0.1 | not resolved | vibrates |
| 650 | O | 36 | 12 | 0.33 | 0.0747 ± 0.0033 | 5.90 ± 0.26 | 0 | 0 | 1.3 | not resolved | strays |
| 650 | F | 216 | 216 | 0.09 | 0.0382 ± 0.0004 | 3.02 ± 0.03 | 0 | 0 | 0.3 | not resolved | vibrates |
| 650 | Ca | 36 | 36 | 0.09 | 0.0307 ± 0.0006 | 2.42 ± 0.04 | 0 | 0 | 0.3 | not resolved | vibrates |
| 650 | Cr | 24 | 24 | 0.09 | 0.0282 ± 0.0010 | 2.23 ± 0.08 | 0 | 0 | 0.2 | not resolved | vibrates |
| 650 | Ga | 24 | 24 | 0.04 | 0.0194 ± 0.0005 | 1.53 ± 0.04 | 0 | 0 | 0.2 | not resolved | vibrates |
| 850 | O | 36 | 12 | 0.38 | 0.0998 ± 0.0050 | 7.88 ± 0.39 | 0 | 0 | 1.7 | not resolved | strays |
| 850 | F | 216 | 214 | 0.11 | 0.0541 ± 0.0006 | 4.27 ± 0.05 | 0 | 0 | 0.4 | not resolved | vibrates |
| 850 | Ca | 36 | 36 | 0.12 | 0.0449 ± 0.0010 | 3.55 ± 0.08 | 0 | 0 | 0.3 | not resolved | vibrates |
| 850 | Cr | 24 | 24 | 0.11 | 0.0379 ± 0.0012 | 3.00 ± 0.10 | 0 | 0 | 0.3 | not resolved | vibrates |
| 850 | Ga | 24 | 24 | 0.07 | 0.0287 ± 0.0007 | 2.26 ± 0.05 | 0 | 0 | 0.2 | not resolved | vibrates |
| 1025 | O | 36 | 12 | 0.36 | 0.1370 ± 0.0070 | 10.82 ± 0.55 | 0 | 0 | 1.0 | not resolved | strays |
| 1025 | F | 216 | 212 | 0.14 | 0.0736 ± 0.0014 | 5.81 ± 0.11 | 4 | 0 | 2.7 | not resolved | changes place |
| 1025 | Ca | 36 | 36 | 0.16 | 0.0619 ± 0.0017 | 4.89 ± 0.14 | 0 | 0 | 0.3 | not resolved | vibrates |
| 1025 | Cr | 24 | 24 | 0.13 | 0.0535 ± 0.0025 | 4.23 ± 0.19 | 0 | 0 | 0.3 | not resolved | vibrates |
| 1025 | Ga | 24 | 24 | 0.09 | 0.0378 ± 0.0009 | 2.99 ± 0.07 | 0 | 0 | 0.2 | not resolved | vibrates |

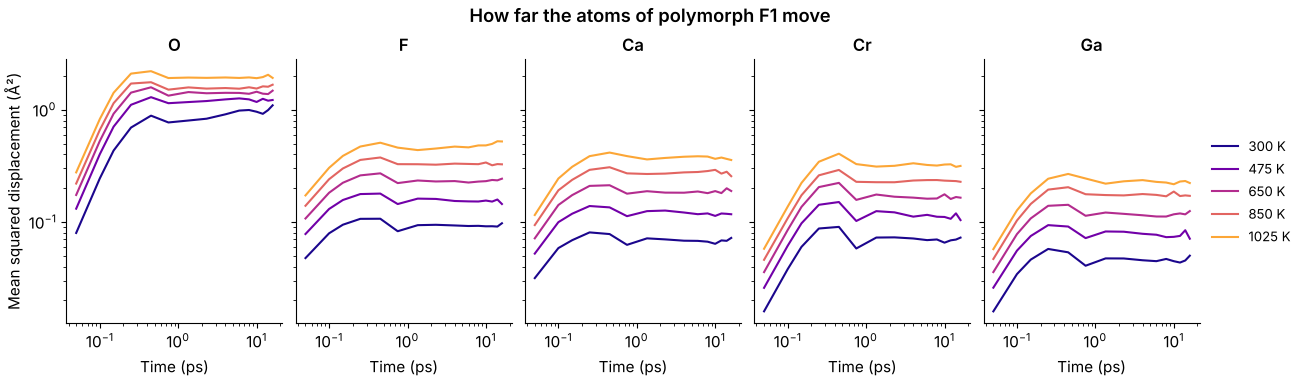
Each element's mean squared displacement against time in polymorph F1, with no defects put in. A level line is bounded motion, such as vibration or a group's turning, and one that keeps rising is hopping, diffusion or the sliding of layers or chains.

### Radial distributions

g(r) is the density of one element's atoms at a distance r from another's, over their mean density. It was gathered in the mean cell in steps of 0.05 Å, and is printed in steps of 0.1 Å from the first that isn't empty.

At 300 K:

| r (Å) | O–O | O–F | O–Ca | O–Cr | O–Ga | F–F | F–Ca | F–Cr | F–Ga | Ca–Ca | Ca–Cr | Ca–Ga | Cr–Cr | Cr–Ga | Ga–Ga |
| --- | --- | --- | --- | --- | --- | --- | --- | --- | --- | --- | --- | --- | --- | --- | --- |
| 1.15 | 20.58 | 0 | 0 | 0 | 0 | 0 | 0 | 0 | 0 | 0 | 0 | 0 | 0 | 0 | 0 |
| 1.25 | 27.42 | 0 | 0 | 0 | 0 | 0 | 0 | 0 | 0 | 0 | 0 | 0 | 0 | 0 | 0 |
| 1.35 | 0 | 0 | 0 | 0 | 0 | 0 | 0 | 0 | 0 | 0 | 0 | 0 | 0 | 0 | 0 |
| 1.45 | 0 | 0 | 0 | 2.25 | 0 | 0 | 0 | 0 | 0 | 0 | 0 | 0 | 0 | 0 | 0 |
| 1.55 | 0 | 0 | 0 | 20.16 | 0 | 0 | 0 | 0 | 0 | 0 | 0 | 0 | 0 | 0 | 0 |
| 1.65 | 0 | 0 | 0 | 0 | 0 | 0 | 0 | 0.02 | 0.01 | 0 | 0 | 0 | 0 | 0 | 0 |
| 1.75 | 0 | 0 | 0 | 0 | 0 | 0 | 0 | 4.20 | 3.28 | 0 | 0 | 0 | 0 | 0 | 0 |
| 1.85 | 0 | 0 | 0 | 0 | 0 | 0 | 0 | 11.40 | 14.21 | 0 | 0 | 0 | 0 | 0 | 0 |
| 1.95 | 0 | 0 | 0 | 0 | 0 | 0 | 0 | 8.13 | 8.97 | 0 | 0 | 0 | 0 | 0 | 0 |
| 2.05 | 0 | 0 | 0 | 0 | 0 | 0 | 0.14 | 1.02 | 2.48 | 0 | 0 | 0 | 0 | 0 | 0 |
| 2.15 | 0 | 0 | 0 | 0 | 0 | 0 | 2.61 | 0.02 | 0.31 | 0 | 0 | 0 | 0 | 0 | 0 |
| 2.25 | 0 | 0 | 0 | 0 | 0 | 0.03 | 6.64 | 0.01 | 0.02 | 0 | 0 | 0 | 0 | 0 | 0 |
| 2.35 | 0 | 0.02 | 0 | 0 | 0 | 0.38 | 6.78 | 0.01 | 0.01 | 0 | 0 | 0 | 0 | 0 | 0 |
| 2.45 | 0 | 0.17 | 0.01 | 0 | 0 | 1.22 | 3.64 | 0 | 0 | 0 | 0 | 0 | 0 | 0 | 0 |
| 2.55 | 0 | 1.08 | 0.02 | 0 | 0 | 2.30 | 1.28 | 0.04 | 0 | 0 | 0 | 0 | 0 | 0 | 0 |
| 2.65 | 0 | 2.10 | 0.05 | 0 | 0 | 3.45 | 0.49 | 0.10 | 0 | 0 | 0 | 0 | 0 | 0 | 0 |
| 2.75 | 0.05 | 1.98 | 0.02 | 0 | 0 | 3.46 | 0.27 | 0.15 | 0 | 0 | 0 | 0 | 0 | 0 | 0 |
| 2.85 | 0.09 | 1.51 | 0.04 | 0 | 0 | 2.53 | 0.20 | 0.20 | 0 | 0 | 0 | 0 | 0 | 0 | 0.13 |
| 2.95 | 0.19 | 1.46 | 0.09 | 0 | 0 | 1.64 | 0.22 | 0.25 | 0 | 0 | 0 | 0 | 0 | 0 | 4.17 |
| 3.05 | 0.26 | 1.45 | 0.07 | 0 | 0 | 1.13 | 0.24 | 0.20 | 0.01 | 0 | 0.05 | 0 | 0 | 0 | 10.14 |
| 3.15 | 0.34 | 1.38 | 0.18 | 0 | 0.04 | 0.84 | 0.29 | 0.15 | 0.04 | 0 | 0.90 | 0.03 | 0 | 0 | 2.53 |
| 3.25 | 0.40 | 1.36 | 0.25 | 0.02 | 0.21 | 0.67 | 0.38 | 0.28 | 0.20 | 0 | 3.32 | 0.70 | 0 | 0 | 0.03 |
| 3.35 | 0.53 | 1.34 | 0.31 | 0.05 | 0.58 | 0.59 | 0.45 | 0.56 | 0.48 | 0 | 6.08 | 3.41 | 0 | 0.01 | 0 |
| 3.45 | 0.45 | 1.40 | 0.62 | 0.25 | 1.27 | 0.52 | 0.52 | 0.74 | 0.81 | 0 | 5.58 | 5.08 | 0 | 0.89 | 0 |
| 3.55 | 0.61 | 1.36 | 0.78 | 0.39 | 1.58 | 0.54 | 0.53 | 0.89 | 1.18 | 0.09 | 2.06 | 4.81 | 0 | 4.60 | 0 |
| 3.65 | 0.56 | 1.33 | 1.27 | 0.97 | 1.19 | 0.61 | 0.57 | 0.87 | 1.41 | 0.51 | 0.52 | 3.97 | 0 | 5.37 | 0 |
| 3.75 | 0.55 | 1.09 | 1.53 | 1.24 | 1.12 | 0.86 | 0.70 | 0.79 | 1.57 | 2.19 | 1.29 | 3.90 | 0 | 1.14 | 0 |
| 3.85 | 0.50 | 0.95 | 2.01 | 1.58 | 1.48 | 0.85 | 0.88 | 1.00 | 1.58 | 3.84 | 2.58 | 4.00 | 0 | 0.05 | 0 |
| 3.95 | 0.41 | 0.90 | 2.57 | 2.12 | 1.71 | 0.60 | 1.07 | 1.29 | 1.45 | 3.25 | 3.85 | 1.88 | 0.03 | 0 | 0 |
| 4.05 | 0.56 | 0.84 | 2.45 | 2.45 | 1.70 | 0.59 | 1.11 | 1.57 | 1.02 | 2.38 | 3.46 | 0.96 | 0.10 | 0 | 0 |
| 4.15 | 0.49 | 0.82 | 2.70 | 2.48 | 1.75 | 0.67 | 0.99 | 1.44 | 0.60 | 1.02 | 1.50 | 1.11 | 0.45 | 0 | 0 |
| 4.25 | 0.68 | 0.77 | 2.67 | 2.48 | 1.77 | 0.75 | 0.82 | 1.24 | 0.54 | 0.28 | 0.36 | 0.77 | 1.24 | 0 | 0 |
| 4.35 | 0.81 | 0.76 | 3.07 | 2.49 | 1.47 | 0.70 | 0.74 | 1.40 | 0.88 | 0.05 | 0.05 | 0.29 | 2.09 | 0.15 | 0.29 |
| 4.45 | 0.81 | 0.79 | 3.03 | 2.36 | 1.18 | 0.70 | 0.86 | 1.39 | 1.58 | 0.01 | 0.02 | 0.05 | 2.25 | 0.51 | 1.32 |
| 4.55 | 0.97 | 0.84 | 3.31 | 1.96 | 1.00 | 0.80 | 1.07 | 1.00 | 1.75 | 0 | 0.04 | 0.01 | 1.33 | 1.79 | 2.96 |
| 4.65 | 0.98 | 0.95 | 2.76 | 1.97 | 1.03 | 1.01 | 1.30 | 0.61 | 1.36 | 0 | 0.15 | 0 | 0.51 | 2.23 | 2.28 |
| 4.75 | 0.91 | 1.05 | 2.12 | 1.77 | 1.07 | 1.18 | 1.72 | 0.55 | 1.03 | 0.02 | 0.46 | 0 | 0.09 | 1.63 | 0.58 |
| 4.85 | 1.03 | 1.14 | 1.59 | 1.65 | 1.15 | 1.28 | 2.06 | 0.65 | 0.85 | 0.03 | 0.65 | 0.02 | 0.02 | 0.91 | 0.08 |
| 4.95 | 0.98 | 1.14 | 1.18 | 1.61 | 1.01 | 1.22 | 1.76 | 0.88 | 0.68 | 0.13 | 0.62 | 0.03 | 0.04 | 0.64 | 0 |
| 5.05 | 0.89 | 1.26 | 0.85 | 1.56 | 1.19 | 1.14 | 1.21 | 1.15 | 0.57 | 0.28 | 0.35 | 0.19 | 0.17 | 1.00 | 0.02 |
| 5.15 | 0.75 | 1.25 | 0.71 | 1.43 | 1.12 | 1.12 | 0.81 | 1.25 | 0.51 | 0.45 | 0.35 | 0.48 | 0.51 | 1.24 | 0.30 |
| 5.25 | 0.72 | 1.35 | 0.52 | 1.26 | 1.15 | 1.19 | 0.60 | 1.17 | 0.54 | 0.74 | 0.68 | 0.68 | 0.76 | 1.31 | 0.99 |
| 5.35 | 0.52 | 1.35 | 0.40 | 0.99 | 1.07 | 1.33 | 0.53 | 1.05 | 0.80 | 1.15 | 0.87 | 0.88 | 1.14 | 1.02 | 1.83 |
| 5.45 | 0.60 | 1.28 | 0.35 | 0.76 | 1.00 | 1.32 | 0.54 | 0.86 | 1.03 | 1.60 | 0.96 | 0.90 | 1.25 | 0.82 | 1.54 |
| 5.55 | 0.49 | 1.30 | 0.30 | 0.58 | 0.96 | 1.21 | 0.67 | 0.70 | 1.22 | 1.67 | 0.90 | 1.32 | 1.51 | 1.09 | 0.55 |
| 5.65 | 0.51 | 1.21 | 0.31 | 0.58 | 1.04 | 1.04 | 0.77 | 0.66 | 1.34 | 1.28 | 1.05 | 1.67 | 2.32 | 1.88 | 0.19 |
| 5.75 | 0.53 | 1.19 | 0.30 | 0.54 | 0.88 | 0.87 | 0.85 | 0.73 | 1.19 | 1.00 | 1.27 | 1.37 | 1.89 | 3.21 | 0 |
| 5.85 | 0.45 | 1.14 | 0.31 | 0.66 | 1.11 | 0.83 | 0.92 | 0.80 | 1.11 | 0.54 | 1.45 | 1.17 | 1.21 | 3.44 | 0 |
| 5.95 | 0.44 | 1.11 | 0.24 | 0.53 | 1.12 | 0.79 | 1.01 | 0.96 | 1.19 | 0.32 | 1.01 | 0.90 | 1.08 | 1.76 | 0 |

At 475 K:

| r (Å) | O–O | O–F | O–Ca | O–Cr | O–Ga | F–F | F–Ca | F–Cr | F–Ga | Ca–Ca | Ca–Cr | Ca–Ga | Cr–Cr | Cr–Ga | Ga–Ga |
| --- | --- | --- | --- | --- | --- | --- | --- | --- | --- | --- | --- | --- | --- | --- | --- |
| 1.15 | 18.30 | 0 | 0 | 0 | 0 | 0 | 0 | 0 | 0 | 0 | 0 | 0 | 0 | 0 | 0 |
| 1.25 | 30.28 | 0 | 0 | 0 | 0 | 0 | 0 | 0 | 0 | 0 | 0 | 0 | 0 | 0 | 0 |
| 1.35 | 0 | 0 | 0 | 0 | 0 | 0 | 0 | 0 | 0 | 0 | 0 | 0 | 0 | 0 | 0 |
| 1.45 | 0 | 0 | 0 | 2.04 | 0 | 0 | 0 | 0 | 0 | 0 | 0 | 0 | 0 | 0 | 0 |
| 1.55 | 0 | 0 | 0 | 20.25 | 0 | 0 | 0 | 0 | 0 | 0 | 0 | 0 | 0 | 0 | 0 |
| 1.65 | 0 | 0 | 0 | 0.23 | 0 | 0 | 0 | 0.16 | 0.04 | 0 | 0 | 0 | 0 | 0 | 0 |
| 1.75 | 0 | 0 | 0 | 0 | 0 | 0 | 0 | 4.54 | 4.19 | 0 | 0 | 0 | 0 | 0 | 0 |
| 1.85 | 0 | 0 | 0 | 0 | 0 | 0 | 0 | 11.10 | 12.81 | 0 | 0 | 0 | 0 | 0 | 0 |
| 1.95 | 0 | 0 | 0 | 0 | 0 | 0 | 0.01 | 7.58 | 8.82 | 0 | 0 | 0 | 0 | 0 | 0 |
| 2.05 | 0 | 0 | 0 | 0 | 0 | 0 | 0.36 | 1.58 | 2.75 | 0 | 0 | 0 | 0 | 0 | 0 |
| 2.15 | 0 | 0 | 0 | 0 | 0 | 0 | 2.94 | 0.15 | 0.73 | 0 | 0 | 0 | 0 | 0 | 0 |
| 2.25 | 0 | 0.01 | 0 | 0 | 0 | 0.08 | 5.95 | 0.01 | 0.15 | 0 | 0 | 0 | 0 | 0 | 0 |
| 2.35 | 0 | 0.08 | 0 | 0 | 0 | 0.55 | 5.94 | 0.02 | 0.03 | 0 | 0 | 0 | 0 | 0 | 0 |
| 2.45 | 0.02 | 0.40 | 0.01 | 0 | 0 | 1.36 | 3.64 | 0.03 | 0.01 | 0 | 0 | 0 | 0 | 0 | 0 |
| 2.55 | 0.04 | 1.15 | 0.03 | 0 | 0 | 2.37 | 1.75 | 0.04 | 0 | 0 | 0 | 0 | 0 | 0 | 0 |
| 2.65 | 0 | 1.94 | 0.04 | 0 | 0 | 3.21 | 0.78 | 0.06 | 0 | 0 | 0 | 0 | 0 | 0 | 0 |
| 2.75 | 0.08 | 1.95 | 0.05 | 0 | 0 | 3.12 | 0.45 | 0.13 | 0 | 0 | 0 | 0 | 0 | 0 | 0 |
| 2.85 | 0.04 | 1.57 | 0.15 | 0 | 0 | 2.42 | 0.26 | 0.15 | 0 | 0 | 0 | 0 | 0 | 0 | 0.49 |
| 2.95 | 0.13 | 1.37 | 0.18 | 0 | 0.01 | 1.62 | 0.27 | 0.18 | 0.01 | 0 | 0 | 0 | 0 | 0 | 3.61 |
| 3.05 | 0.15 | 1.33 | 0.19 | 0.02 | 0.06 | 1.21 | 0.27 | 0.22 | 0.03 | 0 | 0.09 | 0.02 | 0 | 0 | 8.53 |
| 3.15 | 0.08 | 1.31 | 0.21 | 0.07 | 0.11 | 0.91 | 0.28 | 0.25 | 0.10 | 0 | 0.94 | 0.08 | 0 | 0 | 3.96 |
| 3.25 | 0.31 | 1.32 | 0.32 | 0.03 | 0.28 | 0.73 | 0.36 | 0.33 | 0.23 | 0 | 3.21 | 0.85 | 0 | 0 | 0.48 |
| 3.35 | 0.37 | 1.26 | 0.40 | 0.17 | 0.66 | 0.62 | 0.44 | 0.53 | 0.48 | 0 | 5.49 | 3.00 | 0 | 0.05 | 0.02 |
| 3.45 | 0.48 | 1.36 | 0.66 | 0.39 | 1.03 | 0.57 | 0.52 | 0.75 | 0.78 | 0.01 | 4.61 | 5.09 | 0 | 1.09 | 0 |
| 3.55 | 0.39 | 1.33 | 0.91 | 0.57 | 1.18 | 0.58 | 0.53 | 0.84 | 1.15 | 0.20 | 2.90 | 4.97 | 0 | 3.97 | 0 |
| 3.65 | 0.49 | 1.25 | 1.22 | 0.79 | 1.45 | 0.68 | 0.61 | 0.85 | 1.36 | 0.66 | 1.53 | 3.66 | 0 | 4.78 | 0 |
| 3.75 | 0.60 | 1.08 | 1.64 | 1.19 | 1.22 | 0.83 | 0.71 | 0.82 | 1.42 | 1.52 | 1.65 | 3.93 | 0 | 1.91 | 0 |
| 3.85 | 0.49 | 1.04 | 1.89 | 1.61 | 1.54 | 0.83 | 0.84 | 0.99 | 1.41 | 2.91 | 2.35 | 3.58 | 0 | 0.33 | 0 |
| 3.95 | 0.55 | 0.96 | 2.26 | 1.93 | 1.66 | 0.63 | 0.97 | 1.21 | 1.34 | 3.06 | 3.23 | 2.35 | 0 | 0.02 | 0 |
| 4.05 | 0.68 | 0.92 | 2.36 | 2.16 | 1.76 | 0.60 | 1.07 | 1.39 | 1.06 | 2.53 | 2.73 | 1.39 | 0.15 | 0.01 | 0 |
| 4.15 | 0.62 | 0.86 | 2.48 | 2.29 | 1.90 | 0.64 | 1.00 | 1.41 | 0.81 | 1.54 | 1.83 | 0.98 | 0.51 | 0.03 | 0 |
| 4.25 | 0.63 | 0.83 | 2.68 | 2.33 | 1.56 | 0.70 | 0.87 | 1.34 | 0.70 | 0.76 | 0.85 | 0.69 | 1.07 | 0.08 | 0.09 |
| 4.35 | 0.71 | 0.84 | 2.98 | 2.36 | 1.38 | 0.74 | 0.84 | 1.38 | 1.07 | 0.28 | 0.25 | 0.40 | 1.42 | 0.36 | 0.46 |
| 4.45 | 0.77 | 0.83 | 2.92 | 2.19 | 1.23 | 0.75 | 0.88 | 1.34 | 1.39 | 0.07 | 0.11 | 0.17 | 1.73 | 0.93 | 1.14 |
| 4.55 | 0.79 | 0.91 | 2.88 | 2.02 | 1.07 | 0.85 | 1.08 | 1.08 | 1.54 | 0.03 | 0.14 | 0.05 | 1.57 | 1.50 | 1.86 |
| 4.65 | 0.76 | 0.98 | 2.80 | 1.94 | 1.03 | 0.99 | 1.32 | 0.71 | 1.36 | 0.02 | 0.29 | 0.01 | 1.07 | 1.82 | 2.01 |
| 4.75 | 0.87 | 1.07 | 2.24 | 1.90 | 1.09 | 1.10 | 1.61 | 0.65 | 1.10 | 0.04 | 0.42 | 0.02 | 0.38 | 1.51 | 1.27 |
| 4.85 | 0.83 | 1.14 | 1.60 | 1.82 | 1.16 | 1.23 | 1.79 | 0.69 | 0.84 | 0.10 | 0.54 | 0.05 | 0.16 | 1.14 | 0.57 |
| 4.95 | 0.94 | 1.12 | 1.39 | 1.58 | 1.09 | 1.19 | 1.64 | 0.88 | 0.75 | 0.19 | 0.52 | 0.11 | 0.10 | 0.97 | 0.12 |
| 5.05 | 0.80 | 1.15 | 0.99 | 1.51 | 1.20 | 1.19 | 1.28 | 1.00 | 0.64 | 0.32 | 0.43 | 0.19 | 0.14 | 0.99 | 0.18 |
| 5.15 | 0.91 | 1.23 | 0.82 | 1.38 | 1.06 | 1.18 | 0.94 | 1.16 | 0.56 | 0.51 | 0.42 | 0.42 | 0.25 | 1.23 | 0.45 |
| 5.25 | 0.83 | 1.28 | 0.60 | 1.11 | 1.14 | 1.21 | 0.71 | 1.10 | 0.60 | 0.76 | 0.56 | 0.58 | 0.41 | 1.06 | 0.99 |
| 5.35 | 0.72 | 1.27 | 0.54 | 1.04 | 0.99 | 1.23 | 0.60 | 1.07 | 0.80 | 1.04 | 0.87 | 0.73 | 0.83 | 0.89 | 1.49 |
| 5.45 | 0.68 | 1.27 | 0.37 | 0.83 | 1.08 | 1.23 | 0.61 | 0.93 | 1.02 | 1.30 | 0.95 | 0.85 | 1.33 | 0.65 | 1.29 |
| 5.55 | 0.69 | 1.25 | 0.33 | 0.74 | 1.11 | 1.16 | 0.65 | 0.83 | 1.20 | 1.40 | 0.98 | 1.12 | 1.65 | 0.97 | 0.69 |
| 5.65 | 0.60 | 1.25 | 0.35 | 0.55 | 1.00 | 1.06 | 0.75 | 0.73 | 1.22 | 1.30 | 0.99 | 1.35 | 2.39 | 1.56 | 0.34 |
| 5.75 | 0.56 | 1.17 | 0.28 | 0.69 | 0.89 | 0.95 | 0.82 | 0.77 | 1.16 | 1.04 | 1.26 | 1.48 | 2.09 | 2.66 | 0.05 |
| 5.85 | 0.57 | 1.13 | 0.32 | 0.59 | 1.10 | 0.85 | 0.89 | 0.81 | 1.16 | 0.70 | 1.26 | 1.34 | 1.38 | 2.98 | 0.01 |
| 5.95 | 0.53 | 1.06 | 0.28 | 0.67 | 1.21 | 0.83 | 0.97 | 0.89 | 1.13 | 0.43 | 1.06 | 1.17 | 1.13 | 2.44 | 0 |

At 650 K:

| r (Å) | O–O | O–F | O–Ca | O–Cr | O–Ga | F–F | F–Ca | F–Cr | F–Ga | Ca–Ca | Ca–Cr | Ca–Ga | Cr–Cr | Cr–Ga | Ga–Ga |
| --- | --- | --- | --- | --- | --- | --- | --- | --- | --- | --- | --- | --- | --- | --- | --- |
| 1.15 | 21.12 | 0 | 0 | 0 | 0 | 0 | 0 | 0 | 0 | 0 | 0 | 0 | 0 | 0 | 0 |
| 1.25 | 28.11 | 0 | 0 | 0 | 0 | 0 | 0 | 0 | 0 | 0 | 0 | 0 | 0 | 0 | 0 |
| 1.35 | 0 | 0 | 0 | 0 | 0 | 0 | 0 | 0 | 0 | 0 | 0 | 0 | 0 | 0 | 0 |
| 1.45 | 0 | 0 | 0 | 3.14 | 0 | 0 | 0 | 0 | 0 | 0 | 0 | 0 | 0 | 0 | 0 |
| 1.55 | 0 | 0 | 0 | 18.96 | 0 | 0 | 0 | 0 | 0 | 0 | 0 | 0 | 0 | 0 | 0 |
| 1.65 | 0 | 0 | 0 | 0.71 | 0 | 0 | 0 | 0.23 | 0.16 | 0 | 0 | 0 | 0 | 0 | 0 |
| 1.75 | 0 | 0 | 0 | 0 | 0 | 0 | 0 | 4.74 | 4.46 | 0 | 0 | 0 | 0 | 0 | 0 |
| 1.85 | 0 | 0 | 0 | 0 | 0 | 0 | 0 | 10.41 | 12.10 | 0 | 0 | 0 | 0 | 0 | 0 |
| 1.95 | 0 | 0 | 0 | 0 | 0 | 0 | 0.04 | 7.34 | 8.53 | 0 | 0 | 0 | 0 | 0 | 0 |
| 2.05 | 0 | 0 | 0 | 0 | 0 | 0 | 0.64 | 2.21 | 3.17 | 0 | 0 | 0 | 0 | 0 | 0 |
| 2.15 | 0 | 0 | 0 | 0 | 0 | 0 | 3.22 | 0.36 | 0.91 | 0 | 0 | 0 | 0 | 0 | 0 |
| 2.25 | 0 | 0.03 | 0 | 0 | 0 | 0.13 | 5.59 | 0.07 | 0.25 | 0 | 0 | 0 | 0 | 0 | 0 |
| 2.35 | 0 | 0.15 | 0 | 0 | 0 | 0.59 | 5.15 | 0.04 | 0.09 | 0 | 0 | 0 | 0 | 0 | 0 |
| 2.45 | 0 | 0.59 | 0.02 | 0 | 0 | 1.52 | 3.43 | 0.06 | 0.03 | 0 | 0 | 0 | 0 | 0 | 0 |
| 2.55 | 0.02 | 1.31 | 0.01 | 0 | 0 | 2.40 | 1.94 | 0.08 | 0.01 | 0 | 0 | 0 | 0 | 0 | 0 |
| 2.65 | 0.10 | 1.84 | 0.09 | 0 | 0 | 2.94 | 1.02 | 0.11 | 0.01 | 0 | 0 | 0 | 0 | 0 | 0 |
| 2.75 | 0.10 | 1.80 | 0.12 | 0 | 0 | 2.98 | 0.58 | 0.12 | 0 | 0 | 0 | 0 | 0 | 0 | 0.07 |
| 2.85 | 0.10 | 1.47 | 0.12 | 0 | 0 | 2.37 | 0.43 | 0.14 | 0.01 | 0 | 0 | 0 | 0 | 0 | 0.46 |
| 2.95 | 0.14 | 1.32 | 0.11 | 0 | 0.02 | 1.71 | 0.30 | 0.18 | 0.01 | 0 | 0.01 | 0 | 0 | 0 | 4.13 |
| 3.05 | 0.13 | 1.33 | 0.23 | 0.01 | 0.07 | 1.19 | 0.32 | 0.18 | 0.05 | 0 | 0.18 | 0.04 | 0 | 0 | 6.50 |
| 3.15 | 0.28 | 1.30 | 0.31 | 0.04 | 0.21 | 0.91 | 0.32 | 0.25 | 0.11 | 0 | 1.09 | 0.31 | 0 | 0 | 4.47 |
| 3.25 | 0.19 | 1.26 | 0.40 | 0.08 | 0.39 | 0.74 | 0.37 | 0.38 | 0.27 | 0 | 2.68 | 1.26 | 0 | 0 | 1.33 |
| 3.35 | 0.38 | 1.30 | 0.59 | 0.17 | 0.75 | 0.65 | 0.43 | 0.54 | 0.53 | 0.01 | 4.47 | 2.98 | 0 | 0.20 | 0.19 |
| 3.45 | 0.34 | 1.28 | 0.78 | 0.34 | 0.99 | 0.61 | 0.49 | 0.68 | 0.81 | 0.05 | 4.64 | 3.93 | 0 | 0.94 | 0.02 |
| 3.55 | 0.45 | 1.17 | 0.90 | 0.51 | 1.18 | 0.64 | 0.55 | 0.75 | 1.05 | 0.23 | 3.14 | 4.50 | 0 | 3.69 | 0 |
| 3.65 | 0.48 | 1.20 | 1.27 | 0.87 | 1.29 | 0.71 | 0.65 | 0.85 | 1.23 | 0.71 | 2.23 | 4.43 | 0.04 | 4.43 | 0 |
| 3.75 | 0.45 | 1.19 | 1.39 | 1.25 | 1.29 | 0.79 | 0.71 | 0.89 | 1.37 | 1.59 | 1.94 | 4.12 | 0.02 | 2.31 | 0 |
| 3.85 | 0.49 | 1.06 | 1.77 | 1.47 | 1.67 | 0.82 | 0.84 | 0.94 | 1.32 | 2.40 | 2.36 | 3.46 | 0.14 | 0.56 | 0 |
| 3.95 | 0.43 | 0.99 | 2.09 | 1.68 | 1.67 | 0.69 | 0.98 | 1.17 | 1.21 | 2.69 | 2.97 | 2.38 | 0.27 | 0.08 | 0 |
| 4.05 | 0.53 | 0.98 | 2.41 | 1.85 | 1.68 | 0.62 | 0.98 | 1.31 | 1.08 | 2.39 | 2.69 | 1.28 | 0.49 | 0.05 | 0 |
| 4.15 | 0.58 | 0.91 | 2.54 | 2.28 | 1.64 | 0.65 | 0.94 | 1.35 | 0.90 | 1.61 | 1.93 | 0.90 | 0.80 | 0.06 | 0.02 |
| 4.25 | 0.67 | 0.90 | 2.64 | 2.20 | 1.53 | 0.68 | 0.89 | 1.39 | 0.88 | 1.06 | 0.89 | 0.71 | 1.37 | 0.18 | 0.19 |
| 4.35 | 0.85 | 0.88 | 2.85 | 2.35 | 1.37 | 0.74 | 0.83 | 1.40 | 1.10 | 0.54 | 0.40 | 0.47 | 1.61 | 0.49 | 0.33 |
| 4.45 | 0.66 | 0.90 | 2.76 | 2.20 | 1.31 | 0.80 | 0.92 | 1.34 | 1.34 | 0.21 | 0.21 | 0.27 | 1.56 | 0.87 | 0.96 |
| 4.55 | 0.81 | 0.90 | 2.72 | 1.91 | 1.27 | 0.85 | 1.09 | 1.10 | 1.43 | 0.07 | 0.18 | 0.17 | 0.90 | 1.42 | 1.74 |
| 4.65 | 0.85 | 0.98 | 2.53 | 2.08 | 1.13 | 0.94 | 1.33 | 0.87 | 1.32 | 0.06 | 0.17 | 0.09 | 0.62 | 1.51 | 1.74 |
| 4.75 | 0.82 | 1.03 | 2.05 | 1.96 | 1.04 | 1.08 | 1.58 | 0.74 | 1.07 | 0.11 | 0.29 | 0.08 | 0.39 | 1.44 | 1.27 |
| 4.85 | 0.87 | 1.09 | 1.80 | 1.75 | 1.20 | 1.16 | 1.70 | 0.72 | 0.88 | 0.19 | 0.50 | 0.09 | 0.22 | 1.19 | 0.90 |
| 4.95 | 0.85 | 1.11 | 1.47 | 1.75 | 1.08 | 1.19 | 1.57 | 0.75 | 0.80 | 0.22 | 0.55 | 0.15 | 0.09 | 1.09 | 0.34 |
| 5.05 | 0.93 | 1.19 | 1.19 | 1.59 | 1.16 | 1.19 | 1.29 | 0.93 | 0.73 | 0.37 | 0.45 | 0.23 | 0.08 | 0.98 | 0.21 |
| 5.15 | 0.86 | 1.20 | 0.91 | 1.23 | 1.08 | 1.18 | 0.99 | 1.05 | 0.66 | 0.60 | 0.50 | 0.42 | 0.15 | 0.91 | 0.46 |
| 5.25 | 0.80 | 1.29 | 0.71 | 1.21 | 1.07 | 1.20 | 0.77 | 1.06 | 0.69 | 0.66 | 0.61 | 0.57 | 0.25 | 0.93 | 0.69 |
| 5.35 | 0.84 | 1.23 | 0.58 | 1.08 | 1.12 | 1.19 | 0.68 | 1.09 | 0.80 | 0.86 | 0.67 | 0.79 | 0.50 | 0.99 | 1.23 |
| 5.45 | 0.72 | 1.25 | 0.51 | 0.89 | 1.08 | 1.18 | 0.65 | 1.00 | 0.98 | 1.05 | 0.95 | 0.99 | 1.05 | 0.87 | 1.14 |
| 5.55 | 0.64 | 1.22 | 0.41 | 0.76 | 0.94 | 1.12 | 0.68 | 0.86 | 1.02 | 1.10 | 1.09 | 1.02 | 1.54 | 1.06 | 0.94 |
| 5.65 | 0.69 | 1.20 | 0.37 | 0.85 | 0.90 | 1.07 | 0.74 | 0.79 | 1.12 | 1.19 | 1.15 | 1.15 | 2.10 | 1.53 | 0.43 |
| 5.75 | 0.70 | 1.12 | 0.33 | 0.71 | 0.96 | 0.99 | 0.81 | 0.78 | 1.13 | 1.01 | 1.16 | 1.26 | 2.01 | 2.11 | 0.28 |
| 5.85 | 0.51 | 1.14 | 0.29 | 0.62 | 1.05 | 0.90 | 0.87 | 0.78 | 1.13 | 0.87 | 1.23 | 1.20 | 2.05 | 2.75 | 0.09 |
| 5.95 | 0.61 | 1.10 | 0.33 | 0.60 | 1.09 | 0.86 | 0.96 | 0.92 | 1.14 | 0.69 | 1.09 | 1.16 | 1.32 | 2.59 | 0.03 |

At 850 K:

| r (Å) | O–O | O–F | O–Ca | O–Cr | O–Ga | F–F | F–Ca | F–Cr | F–Ga | Ca–Ca | Ca–Cr | Ca–Ga | Cr–Cr | Cr–Ga | Ga–Ga |
| --- | --- | --- | --- | --- | --- | --- | --- | --- | --- | --- | --- | --- | --- | --- | --- |
| 1.15 | 23.27 | 0 | 0 | 0 | 0 | 0 | 0 | 0 | 0 | 0 | 0 | 0 | 0 | 0 | 0 |
| 1.25 | 26.52 | 0 | 0 | 0 | 0 | 0 | 0 | 0 | 0 | 0 | 0 | 0 | 0 | 0 | 0 |
| 1.35 | 0.35 | 0 | 0 | 0 | 0 | 0 | 0 | 0 | 0 | 0 | 0 | 0 | 0 | 0 | 0 |
| 1.45 | 0 | 0 | 0 | 3.56 | 0 | 0 | 0 | 0 | 0 | 0 | 0 | 0 | 0 | 0 | 0 |
| 1.55 | 0 | 0 | 0 | 17.82 | 0 | 0 | 0 | 0 | 0 | 0 | 0 | 0 | 0 | 0 | 0 |
| 1.65 | 0 | 0 | 0 | 1.69 | 0 | 0 | 0 | 0.48 | 0.22 | 0 | 0 | 0 | 0 | 0 | 0 |
| 1.75 | 0 | 0 | 0 | 0 | 0 | 0 | 0 | 4.97 | 5.09 | 0 | 0 | 0 | 0 | 0 | 0 |
| 1.85 | 0 | 0 | 0 | 0 | 0 | 0 | 0 | 9.94 | 11.56 | 0 | 0 | 0 | 0 | 0 | 0 |
| 1.95 | 0 | 0 | 0 | 0 | 0 | 0 | 0.07 | 7.10 | 8.21 | 0 | 0 | 0 | 0 | 0 | 0 |
| 2.05 | 0 | 0 | 0 | 0 | 0 | 0 | 0.83 | 2.55 | 3.39 | 0 | 0 | 0 | 0 | 0 | 0 |
| 2.15 | 0 | 0 | 0 | 0 | 0 | 0.04 | 3.11 | 0.55 | 1.02 | 0 | 0 | 0 | 0 | 0 | 0 |
| 2.25 | 0 | 0.05 | 0 | 0 | 0 | 0.18 | 5.20 | 0.12 | 0.40 | 0 | 0 | 0 | 0 | 0 | 0 |
| 2.35 | 0 | 0.26 | 0.01 | 0 | 0 | 0.72 | 4.82 | 0.07 | 0.12 | 0 | 0 | 0 | 0 | 0 | 0 |
| 2.45 | 0 | 0.66 | 0.04 | 0 | 0 | 1.56 | 3.29 | 0.06 | 0.06 | 0 | 0 | 0 | 0 | 0 | 0 |
| 2.55 | 0.06 | 1.36 | 0.06 | 0 | 0 | 2.43 | 2.06 | 0.07 | 0.04 | 0 | 0 | 0 | 0 | 0 | 0 |
| 2.65 | 0.12 | 1.67 | 0.06 | 0 | 0 | 2.85 | 1.25 | 0.09 | 0.02 | 0 | 0 | 0 | 0 | 0 | 0 |
| 2.75 | 0.11 | 1.65 | 0.07 | 0 | 0.01 | 2.70 | 0.78 | 0.13 | 0.01 | 0 | 0 | 0 | 0 | 0 | 0.11 |
| 2.85 | 0.13 | 1.47 | 0.13 | 0 | 0.01 | 2.24 | 0.56 | 0.12 | 0.01 | 0 | 0 | 0 | 0 | 0 | 0.70 |
| 2.95 | 0.25 | 1.29 | 0.20 | 0 | 0.04 | 1.64 | 0.43 | 0.16 | 0.03 | 0 | 0.03 | 0 | 0 | 0 | 3.56 |
| 3.05 | 0.23 | 1.29 | 0.23 | 0.01 | 0.17 | 1.21 | 0.36 | 0.21 | 0.06 | 0 | 0.21 | 0.12 | 0 | 0 | 6.08 |
| 3.15 | 0.33 | 1.15 | 0.26 | 0.08 | 0.22 | 0.95 | 0.34 | 0.24 | 0.19 | 0 | 1.12 | 0.46 | 0 | 0 | 4.62 |
| 3.25 | 0.33 | 1.29 | 0.45 | 0.15 | 0.48 | 0.77 | 0.37 | 0.38 | 0.32 | 0 | 2.59 | 1.29 | 0 | 0.01 | 1.72 |
| 3.35 | 0.44 | 1.28 | 0.55 | 0.27 | 0.72 | 0.68 | 0.39 | 0.50 | 0.51 | 0 | 4.08 | 3.17 | 0 | 0.25 | 0.42 |
| 3.45 | 0.38 | 1.22 | 0.74 | 0.41 | 0.91 | 0.67 | 0.48 | 0.63 | 0.72 | 0.03 | 4.31 | 3.96 | 0 | 1.38 | 0.07 |
| 3.55 | 0.30 | 1.21 | 0.92 | 0.71 | 0.92 | 0.67 | 0.55 | 0.70 | 0.98 | 0.15 | 3.41 | 4.22 | 0 | 2.93 | 0.04 |
| 3.65 | 0.47 | 1.15 | 1.07 | 0.88 | 1.16 | 0.73 | 0.66 | 0.74 | 1.22 | 0.56 | 2.35 | 4.25 | 0 | 3.93 | 0 |
| 3.75 | 0.58 | 1.19 | 1.57 | 1.00 | 1.12 | 0.86 | 0.74 | 0.87 | 1.24 | 1.18 | 2.20 | 3.81 | 0.02 | 2.74 | 0 |
| 3.85 | 0.43 | 1.06 | 1.70 | 1.35 | 1.43 | 0.84 | 0.83 | 1.06 | 1.20 | 1.92 | 2.48 | 3.26 | 0.09 | 0.85 | 0 |
| 3.95 | 0.67 | 1.05 | 2.02 | 1.74 | 1.52 | 0.73 | 0.89 | 1.14 | 1.18 | 2.27 | 2.86 | 2.57 | 0.44 | 0.24 | 0 |
| 4.05 | 0.73 | 0.98 | 2.25 | 1.75 | 1.51 | 0.64 | 0.92 | 1.23 | 1.10 | 2.31 | 2.75 | 1.37 | 0.53 | 0.08 | 0.03 |
| 4.15 | 0.59 | 0.95 | 2.49 | 1.84 | 1.51 | 0.66 | 0.91 | 1.33 | 1.05 | 1.81 | 1.77 | 0.84 | 0.57 | 0.12 | 0.10 |
| 4.25 | 0.69 | 0.95 | 2.59 | 2.20 | 1.72 | 0.69 | 0.88 | 1.41 | 1.02 | 1.46 | 1.02 | 0.66 | 1.15 | 0.20 | 0.23 |
| 4.35 | 0.53 | 0.93 | 2.74 | 2.21 | 1.67 | 0.74 | 0.89 | 1.39 | 1.19 | 0.86 | 0.50 | 0.44 | 1.23 | 0.45 | 0.43 |
| 4.45 | 0.58 | 0.92 | 2.70 | 2.09 | 1.54 | 0.79 | 0.95 | 1.32 | 1.31 | 0.45 | 0.27 | 0.41 | 1.49 | 0.93 | 1.07 |
| 4.55 | 0.76 | 0.98 | 2.72 | 2.07 | 1.36 | 0.85 | 1.11 | 1.19 | 1.35 | 0.27 | 0.26 | 0.34 | 0.95 | 1.17 | 1.53 |
| 4.65 | 0.82 | 0.97 | 2.48 | 2.06 | 1.22 | 0.93 | 1.24 | 0.90 | 1.23 | 0.26 | 0.16 | 0.25 | 0.95 | 1.24 | 1.70 |
| 4.75 | 0.79 | 1.03 | 2.09 | 1.89 | 1.01 | 1.01 | 1.50 | 0.76 | 1.03 | 0.17 | 0.18 | 0.15 | 0.56 | 1.30 | 1.30 |
| 4.85 | 0.90 | 1.03 | 1.76 | 1.86 | 1.20 | 1.12 | 1.61 | 0.74 | 0.87 | 0.29 | 0.31 | 0.16 | 0.29 | 1.23 | 0.78 |
| 4.95 | 0.82 | 1.09 | 1.52 | 1.61 | 1.19 | 1.13 | 1.52 | 0.74 | 0.79 | 0.41 | 0.42 | 0.21 | 0.18 | 1.04 | 0.44 |
| 5.05 | 0.77 | 1.14 | 1.32 | 1.49 | 1.10 | 1.18 | 1.32 | 0.92 | 0.76 | 0.40 | 0.46 | 0.30 | 0.15 | 0.82 | 0.14 |
| 5.15 | 0.81 | 1.19 | 1.03 | 1.40 | 0.96 | 1.17 | 1.08 | 1.01 | 0.72 | 0.48 | 0.52 | 0.48 | 0.21 | 1.09 | 0.24 |
| 5.25 | 0.94 | 1.21 | 0.83 | 1.29 | 1.06 | 1.17 | 0.88 | 1.05 | 0.78 | 0.70 | 0.68 | 0.60 | 0.29 | 0.86 | 0.49 |
| 5.35 | 0.70 | 1.21 | 0.61 | 1.13 | 1.02 | 1.17 | 0.76 | 1.09 | 0.87 | 0.81 | 0.74 | 0.84 | 0.53 | 1.01 | 0.79 |
| 5.45 | 0.77 | 1.23 | 0.55 | 1.13 | 0.97 | 1.14 | 0.72 | 1.04 | 0.96 | 0.92 | 0.88 | 0.87 | 1.02 | 1.13 | 0.89 |
| 5.55 | 0.71 | 1.24 | 0.46 | 0.76 | 1.01 | 1.12 | 0.70 | 0.92 | 1.05 | 1.07 | 1.05 | 0.96 | 1.41 | 1.06 | 0.92 |
| 5.65 | 0.69 | 1.18 | 0.42 | 0.78 | 0.94 | 1.05 | 0.75 | 0.83 | 1.05 | 0.95 | 1.09 | 1.00 | 1.77 | 1.47 | 0.71 |
| 5.75 | 0.63 | 1.18 | 0.30 | 0.76 | 0.99 | 0.99 | 0.81 | 0.78 | 1.06 | 1.04 | 1.31 | 1.12 | 2.03 | 2.00 | 0.55 |
| 5.85 | 0.68 | 1.14 | 0.29 | 0.63 | 1.08 | 0.96 | 0.89 | 0.83 | 1.08 | 0.84 | 1.24 | 1.14 | 2.08 | 2.40 | 0.37 |
| 5.95 | 0.66 | 1.10 | 0.34 | 0.64 | 1.15 | 0.92 | 0.84 | 0.90 | 1.11 | 0.80 | 1.11 | 1.09 | 1.57 | 2.78 | 0.19 |

At 1025 K:

| r (Å) | O–O | O–F | O–Ca | O–Cr | O–Ga | F–F | F–Ca | F–Cr | F–Ga | Ca–Ca | Ca–Cr | Ca–Ga | Cr–Cr | Cr–Ga | Ga–Ga |
| --- | --- | --- | --- | --- | --- | --- | --- | --- | --- | --- | --- | --- | --- | --- | --- |
| 1.15 | 24.30 | 0 | 0 | 0 | 0 | 0 | 0 | 0 | 0 | 0 | 0 | 0 | 0 | 0 | 0 |
| 1.25 | 26.13 | 0 | 0 | 0 | 0 | 0 | 0 | 0 | 0 | 0 | 0 | 0 | 0 | 0 | 0 |
| 1.35 | 0.42 | 0 | 0 | 0 | 0 | 0 | 0 | 0 | 0 | 0 | 0 | 0 | 0 | 0 | 0 |
| 1.45 | 0 | 0 | 0 | 3.96 | 0 | 0 | 0 | 0 | 0 | 0 | 0 | 0 | 0 | 0 | 0 |
| 1.55 | 0 | 0 | 0 | 17.98 | 0 | 0 | 0 | 0 | 0.01 | 0 | 0 | 0 | 0 | 0 | 0 |
| 1.65 | 0 | 0 | 0 | 1.50 | 0 | 0 | 0 | 0.54 | 0.42 | 0 | 0 | 0 | 0 | 0 | 0 |
| 1.75 | 0 | 0 | 0 | 0 | 0 | 0 | 0 | 5.06 | 5.60 | 0 | 0 | 0 | 0 | 0 | 0 |
| 1.85 | 0 | 0 | 0 | 0 | 0 | 0 | 0 | 9.76 | 10.90 | 0 | 0 | 0 | 0 | 0 | 0 |
| 1.95 | 0 | 0 | 0 | 0 | 0 | 0 | 0.14 | 6.88 | 7.70 | 0 | 0 | 0 | 0 | 0 | 0 |
| 2.05 | 0 | 0 | 0 | 0 | 0 | 0 | 1.09 | 2.66 | 3.47 | 0 | 0 | 0 | 0 | 0 | 0 |
| 2.15 | 0 | 0.02 | 0.01 | 0 | 0 | 0.05 | 3.32 | 0.74 | 1.31 | 0 | 0 | 0 | 0 | 0 | 0 |
| 2.25 | 0.02 | 0.09 | 0 | 0 | 0 | 0.28 | 4.56 | 0.24 | 0.54 | 0 | 0 | 0 | 0 | 0 | 0 |
| 2.35 | 0.04 | 0.32 | 0 | 0 | 0 | 0.86 | 4.42 | 0.06 | 0.22 | 0 | 0 | 0 | 0 | 0 | 0 |
| 2.45 | 0.04 | 0.75 | 0.04 | 0 | 0 | 1.66 | 3.22 | 0.08 | 0.12 | 0 | 0 | 0 | 0 | 0 | 0 |
| 2.55 | 0.17 | 1.25 | 0.03 | 0 | 0 | 2.29 | 2.01 | 0.05 | 0.04 | 0 | 0 | 0 | 0 | 0 | 0 |
| 2.65 | 0.10 | 1.63 | 0.11 | 0 | 0 | 2.68 | 1.36 | 0.07 | 0.03 | 0 | 0 | 0 | 0 | 0 | 0 |
| 2.75 | 0.23 | 1.66 | 0.17 | 0.01 | 0 | 2.58 | 1.00 | 0.10 | 0.02 | 0 | 0 | 0 | 0 | 0 | 0.04 |
| 2.85 | 0.12 | 1.45 | 0.20 | 0.01 | 0.01 | 2.17 | 0.64 | 0.11 | 0.02 | 0 | 0.01 | 0 | 0 | 0 | 0.57 |
| 2.95 | 0.24 | 1.31 | 0.16 | 0.03 | 0.05 | 1.67 | 0.47 | 0.17 | 0.05 | 0 | 0.04 | 0.02 | 0 | 0 | 3.49 |
| 3.05 | 0.36 | 1.21 | 0.17 | 0.02 | 0.09 | 1.27 | 0.41 | 0.20 | 0.10 | 0 | 0.36 | 0.09 | 0 | 0 | 5.35 |
| 3.15 | 0.23 | 1.18 | 0.42 | 0.05 | 0.19 | 0.95 | 0.40 | 0.31 | 0.20 | 0 | 1.08 | 0.56 | 0 | 0.01 | 4.51 |
| 3.25 | 0.34 | 1.23 | 0.58 | 0.24 | 0.39 | 0.82 | 0.43 | 0.33 | 0.35 | 0 | 2.39 | 1.29 | 0 | 0.08 | 2.22 |
| 3.35 | 0.37 | 1.22 | 0.62 | 0.22 | 0.49 | 0.74 | 0.46 | 0.48 | 0.56 | 0.01 | 3.42 | 2.97 | 0 | 0.38 | 0.87 |
| 3.45 | 0.45 | 1.18 | 1.02 | 0.55 | 0.84 | 0.68 | 0.48 | 0.64 | 0.76 | 0.02 | 4.02 | 3.99 | 0 | 1.59 | 0.16 |
| 3.55 | 0.46 | 1.15 | 0.96 | 0.71 | 1.00 | 0.70 | 0.58 | 0.69 | 0.95 | 0.19 | 3.26 | 4.07 | 0 | 2.74 | 0.09 |
| 3.65 | 0.49 | 1.15 | 1.28 | 0.95 | 1.23 | 0.75 | 0.63 | 0.80 | 1.19 | 0.50 | 2.88 | 4.25 | 0 | 3.65 | 0.02 |
| 3.75 | 0.39 | 1.14 | 1.24 | 1.13 | 1.34 | 0.82 | 0.72 | 0.89 | 1.23 | 0.87 | 2.56 | 3.85 | 0.06 | 2.41 | 0 |
| 3.85 | 0.54 | 1.10 | 1.65 | 1.35 | 1.18 | 0.79 | 0.80 | 0.98 | 1.26 | 1.40 | 2.56 | 3.30 | 0.17 | 1.18 | 0.02 |
| 3.95 | 0.50 | 1.07 | 1.87 | 1.60 | 1.63 | 0.74 | 0.84 | 1.10 | 1.17 | 1.92 | 2.47 | 2.39 | 0.27 | 0.37 | 0 |
| 4.05 | 0.53 | 1.02 | 2.24 | 1.86 | 1.64 | 0.68 | 0.93 | 1.20 | 1.02 | 2.10 | 2.49 | 1.61 | 0.25 | 0.12 | 0.05 |
| 4.15 | 0.64 | 0.98 | 2.33 | 1.68 | 1.69 | 0.67 | 0.92 | 1.34 | 1.02 | 2.05 | 1.77 | 1.10 | 0.71 | 0.13 | 0.11 |
| 4.25 | 0.57 | 0.98 | 2.31 | 1.95 | 1.71 | 0.70 | 0.88 | 1.37 | 1.10 | 1.53 | 1.26 | 0.66 | 0.77 | 0.34 | 0.26 |
| 4.35 | 0.66 | 0.94 | 2.64 | 2.12 | 1.43 | 0.77 | 0.97 | 1.34 | 1.12 | 1.07 | 0.69 | 0.50 | 1.08 | 0.68 | 0.75 |
| 4.45 | 0.59 | 0.92 | 2.49 | 2.21 | 1.34 | 0.80 | 0.98 | 1.28 | 1.27 | 0.69 | 0.48 | 0.47 | 1.19 | 0.84 | 1.21 |
| 4.55 | 0.77 | 0.98 | 2.64 | 1.96 | 1.31 | 0.86 | 1.10 | 1.12 | 1.27 | 0.57 | 0.29 | 0.29 | 1.02 | 1.05 | 1.43 |
| 4.65 | 0.85 | 0.99 | 2.46 | 2.00 | 1.08 | 0.94 | 1.24 | 0.99 | 1.21 | 0.46 | 0.24 | 0.24 | 0.83 | 1.16 | 1.60 |
| 4.75 | 0.79 | 1.03 | 2.03 | 1.94 | 1.12 | 1.03 | 1.45 | 0.85 | 1.00 | 0.33 | 0.36 | 0.21 | 0.81 | 1.25 | 1.02 |
| 4.85 | 0.81 | 1.03 | 1.91 | 1.66 | 1.08 | 1.06 | 1.45 | 0.85 | 0.90 | 0.44 | 0.37 | 0.24 | 0.64 | 1.15 | 0.72 |
| 4.95 | 0.78 | 1.12 | 1.61 | 1.67 | 1.13 | 1.13 | 1.44 | 0.80 | 0.84 | 0.42 | 0.39 | 0.29 | 0.33 | 1.09 | 0.44 |
| 5.05 | 0.88 | 1.11 | 1.33 | 1.51 | 1.25 | 1.16 | 1.26 | 0.83 | 0.76 | 0.54 | 0.47 | 0.32 | 0.35 | 1.06 | 0.36 |
| 5.15 | 0.79 | 1.18 | 0.97 | 1.36 | 1.09 | 1.18 | 1.11 | 0.96 | 0.76 | 0.45 | 0.69 | 0.51 | 0.25 | 0.91 | 0.26 |
| 5.25 | 0.88 | 1.20 | 0.91 | 1.26 | 1.07 | 1.18 | 0.96 | 0.96 | 0.80 | 0.61 | 0.72 | 0.55 | 0.44 | 0.98 | 0.49 |
| 5.35 | 0.83 | 1.22 | 0.75 | 1.14 | 1.04 | 1.15 | 0.83 | 1.10 | 0.84 | 0.82 | 0.76 | 0.70 | 0.55 | 0.96 | 0.76 |
| 5.45 | 0.74 | 1.21 | 0.65 | 0.93 | 1.00 | 1.11 | 0.78 | 1.01 | 0.95 | 0.87 | 0.87 | 0.86 | 0.96 | 0.89 | 0.85 |
| 5.55 | 0.70 | 1.22 | 0.57 | 0.93 | 0.88 | 1.08 | 0.74 | 0.96 | 1.03 | 0.84 | 0.96 | 0.90 | 1.28 | 1.20 | 0.76 |
| 5.65 | 0.65 | 1.17 | 0.49 | 0.83 | 1.03 | 1.04 | 0.75 | 0.87 | 1.06 | 0.87 | 1.12 | 1.09 | 1.77 | 1.45 | 0.72 |
| 5.75 | 0.73 | 1.18 | 0.37 | 0.77 | 1.04 | 1.00 | 0.79 | 0.85 | 1.12 | 0.89 | 1.28 | 1.13 | 1.91 | 1.84 | 0.73 |
| 5.85 | 0.71 | 1.13 | 0.31 | 0.74 | 1.12 | 0.95 | 0.82 | 0.86 | 1.07 | 0.85 | 1.05 | 1.07 | 1.65 | 2.22 | 0.36 |
| 5.95 | 0.69 | 1.15 | 0.32 | 0.73 | 1.19 | 0.93 | 0.87 | 0.88 | 1.09 | 0.73 | 0.97 | 1.05 | 1.35 | 2.27 | 0.20 |

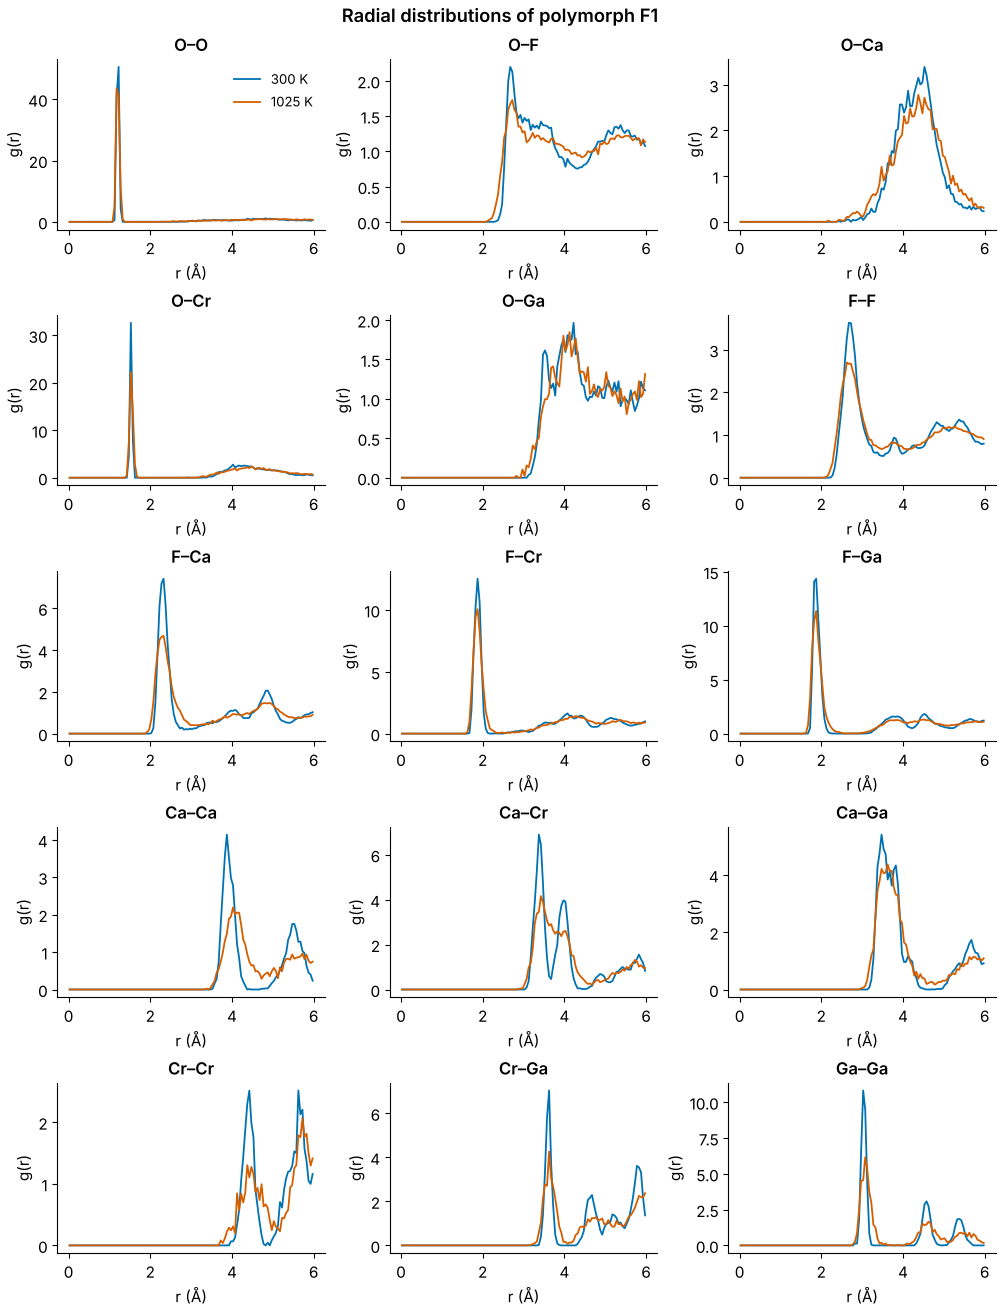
The radial distribution of each pair of elements in polymorph F1, at 300 and 1025 K.

The number of neighbours is the integral of 4πr²ρ g(r) out to the minimum after the first peak, on the finer steps. A peak under 0.8 doesn't count, and a pair is left out unless g(r), smoothed, then falls to under 1 and under 0.6 of the peak within the range gathered.

| T (K) | Pair | Peak (Å) | Height | Minimum (Å) | Of the second round the first | Of the first round the second |
| --- | --- | --- | --- | --- | --- | --- |
| 300 | O–O | 1.23 | 50.5 | 1.45 | 0.67 | 0.67 |
| 475 | O–O | 1.23 | 58.5 | 1.45 | 0.67 | 0.67 |
| 650 | O–O | 1.23 | 48.4 | 1.45 | 0.67 | 0.67 |
| 850 | O–O | 1.18 | 37.9 | 1.50 | 0.67 | 0.67 |
| 1025 | O–O | 1.18 | 43.5 | 1.50 | 0.67 | 0.67 |
| 300 | O–F | 2.68 | 2.2 | 4.35 | 15.10 | 2.52 |
| 475 | O–F | 2.68 | 2.1 | 4.40 | 15.42 | 2.57 |
| 650 | O–F | 2.73 | 1.9 | 4.35 | 14.83 | 2.47 |
| 850 | O–F | 2.68 | 1.8 | 4.40 | 15.05 | 2.51 |
| 1025 | O–F | 2.73 | 1.7 | 4.45 | 15.30 | 2.55 |
| 650 | O–Ca | 4.38 | 3.0 | 5.85 | 7.03 | 7.03 |
| 850 | O–Ca | 4.38 | 2.8 | 5.85 | 6.95 | 6.95 |
| 300 | O–Cr | 1.53 | 32.6 | 1.75 | 0.33 | 0.50 |
| 475 | O–Cr | 1.53 | 28.0 | 1.80 | 0.33 | 0.50 |
| 650 | O–Cr | 1.53 | 25.1 | 1.80 | 0.33 | 0.50 |
| 850 | O–Cr | 1.53 | 21.7 | 1.85 | 0.33 | 0.50 |
| 1025 | O–Cr | 1.53 | 22.2 | 1.85 | 0.33 | 0.50 |
| 475 | O–Ga | 4.12 | 1.9 | 5.75 | 3.88 | 5.82 |
| 650 | O–Ga | 4.03 | 1.8 | 5.70 | 3.73 | 5.60 |
| 850 | O–Ga | 4.23 | 1.8 | 5.70 | 3.63 | 5.45 |
| 1025 | O–Ga | 4.12 | 1.8 | 5.55 | 3.28 | 4.91 |
| 300 | F–F | 2.68 | 3.6 | 3.50 | 8.51 | 8.51 |
| 475 | F–F | 2.68 | 3.4 | 3.50 | 8.39 | 8.39 |
| 650 | F–F | 2.73 | 3.1 | 3.50 | 8.27 | 8.27 |
| 850 | F–F | 2.68 | 2.9 | 4.10 | 11.65 | 11.65 |
| 1025 | F–F | 2.62 | 2.7 | 4.15 | 11.83 | 11.83 |
| 300 | F–Ca | 2.33 | 7.4 | 2.95 | 1.16 | 6.98 |
| 475 | F–Ca | 2.33 | 6.3 | 2.95 | 1.16 | 6.97 |
| 650 | F–Ca | 2.27 | 5.9 | 3.10 | 1.19 | 7.15 |
| 850 | F–Ca | 2.27 | 5.2 | 3.20 | 1.22 | 7.33 |
| 1025 | F–Ca | 2.33 | 4.7 | 3.10 | 1.18 | 7.06 |
| 300 | F–Cr | 1.88 | 12.5 | 2.45 | 0.56 | 5.01 |
| 475 | F–Cr | 1.88 | 11.9 | 2.30 | 0.56 | 5.00 |
| 650 | F–Cr | 1.88 | 10.8 | 2.40 | 0.56 | 5.02 |
| 850 | F–Cr | 1.88 | 10.4 | 2.45 | 0.56 | 5.04 |
| 1025 | F–Cr | 1.88 | 10.1 | 2.60 | 0.56 | 5.06 |
| 300 | F–Ga | 1.88 | 14.3 | 2.50 | 0.67 | 6.00 |
| 475 | F–Ga | 1.88 | 13.3 | 2.80 | 0.67 | 6.00 |
| 650 | F–Ga | 1.88 | 12.3 | 2.75 | 0.67 | 6.00 |
| 850 | F–Ga | 1.88 | 12.0 | 2.85 | 0.67 | 6.00 |
| 1025 | F–Ga | 1.88 | 11.4 | 2.75 | 0.67 | 5.99 |
| 300 | Ca–Ca | 3.88 | 4.1 | 4.60 | 2.00 | 2.00 |
| 475 | Ca–Ca | 3.93 | 3.1 | 4.65 | 2.00 | 2.00 |
| 650 | Ca–Ca | 3.93 | 2.9 | 4.65 | 2.00 | 2.00 |
| 850 | Ca–Ca | 4.08 | 2.3 | 4.75 | 2.04 | 2.04 |
| 1025 | Ca–Ca | 4.03 | 2.2 | 4.75 | 2.06 | 2.06 |
| 300 | Ca–Cr | 3.38 | 6.9 | 3.70 | 1.35 | 2.03 |
| 1025 | Ca–Cr | 3.43 | 4.2 | 4.65 | 2.67 | 4.00 |
| 300 | Ca–Ga | 3.48 | 5.4 | 4.70 | 2.67 | 4.00 |
| 475 | Ca–Ga | 3.48 | 5.3 | 4.70 | 2.67 | 4.00 |
| 650 | Ca–Ga | 3.62 | 4.6 | 4.80 | 2.66 | 4.00 |
| 850 | Ca–Ga | 3.62 | 4.3 | 4.85 | 2.66 | 3.99 |
| 1025 | Ca–Ga | 3.62 | 4.4 | 4.80 | 2.65 | 3.98 |
| 300 | Cr–Cr | 4.42 | 2.5 | 4.90 | 1.00 | 1.00 |
| 475 | Cr–Cr | 4.48 | 1.8 | 4.95 | 1.01 | 1.01 |
| 650 | Cr–Cr | 4.42 | 1.7 | 5.05 | 1.02 | 1.02 |
| 850 | Cr–Cr | 4.42 | 1.5 | 5.00 | 1.00 | 1.00 |
| 1025 | Cr–Cr | 4.38 | 1.3 | 5.10 | 1.03 | 1.03 |
| 300 | Cr–Ga | 3.62 | 7.0 | 4.05 | 1.00 | 1.00 |
| 475 | Cr–Ga | 3.62 | 5.3 | 4.05 | 1.00 | 1.00 |
| 650 | Cr–Ga | 3.62 | 4.8 | 4.10 | 1.00 | 1.00 |
| 850 | Cr–Ga | 3.62 | 4.2 | 4.15 | 1.01 | 1.01 |
| 1025 | Cr–Ga | 3.62 | 4.3 | 4.10 | 1.00 | 1.00 |
| 300 | Ga–Ga | 3.03 | 10.8 | 3.40 | 1.00 | 1.00 |
| 475 | Ga–Ga | 3.08 | 8.9 | 3.50 | 1.00 | 1.00 |
| 650 | Ga–Ga | 3.08 | 7.1 | 3.60 | 1.00 | 1.00 |
| 850 | Ga–Ga | 3.08 | 6.7 | 3.70 | 1.00 | 1.00 |
| 1025 | Ga–Ga | 3.08 | 6.2 | 3.85 | 1.00 | 1.00 |

### Vibrational spectra

Each element's spectrum is the power of the Fourier transform of its velocities, in overlapping windows of 4 ps, with the frequencies corrected for the time step. For comparison the 1008 harmonic modes of the same box were found at 0 K by finite displacements, up to 47.9 THz, and none is imaginary beyond 0.3i THz. The difference between the two is from expansion and anharmonic motion.

The spectrum of O in 1/THz, smoothed by a Gaussian of σ = 0.60 THz, up to 54.5 THz and without the empty rows:

| THz | Harmonic | 300 K | 475 K | 650 K | 850 K | 1025 K |
| --- | --- | --- | --- | --- | --- | --- |
| 0.50 | 0.085 | 0.080 | 0.079 | 0.070 | 0.056 | 0.058 |
| 1.50 | 0.218 | 0.179 | 0.195 | 0.183 | 0.171 | 0.176 |
| 2.50 | 0.198 | 0.188 | 0.207 | 0.200 | 0.194 | 0.205 |
| 3.50 | 0.108 | 0.110 | 0.122 | 0.110 | 0.111 | 0.124 |
| 4.50 | 0.034 | 0.044 | 0.052 | 0.047 | 0.049 | 0.055 |
| 5.50 | 0.018 | 0.023 | 0.027 | 0.026 | 0.026 | 0.029 |
| 6.50 | 0.017 | 0.019 | 0.025 | 0.024 | 0.024 | 0.027 |
| 7.50 | 0.030 | 0.029 | 0.034 | 0.031 | 0.030 | 0.034 |
| 8.50 | 0.030 | 0.030 | 0.033 | 0.032 | 0.031 | 0.033 |
| 9.50 | 0.027 | 0.025 | 0.028 | 0.028 | 0.026 | 0.028 |
| 10.50 | 0.020 | 0.020 | 0.022 | 0.022 | 0.022 | 0.022 |
| 11.50 | 0.010 | 0.009 | 0.010 | 0.011 | 0.010 | 0.010 |
| 12.50 | 0.002 | 0.002 | 0.003 | 0.003 | 0.003 | 0.003 |
| 13.50 | 0.000 | 0.001 | 0.001 | 0.001 | 0.001 | 0.002 |
| 14.50 | 0.000 | 0.000 | 0.001 | 0.001 | 0.001 | 0.001 |
| 15.50 | 0.000 | 0.000 | 0.000 | 0.001 | 0.001 | 0.001 |
| 16.50 | 0.000 | 0.000 | 0.000 | 0.001 | 0.001 | 0.001 |
| 17.50 | 0.001 | 0.001 | 0.001 | 0.001 | 0.001 | 0.001 |
| 18.50 | 0.001 | 0.001 | 0.001 | 0.001 | 0.001 | 0.001 |
| 19.50 | 0.001 | 0.001 | 0.001 | 0.001 | 0.001 | 0.001 |
| 20.50 | 0.001 | 0.001 | 0.001 | 0.001 | 0.001 | 0.001 |
| 21.50 | 0.000 | 0.000 | 0.000 | 0.000 | 0.000 | 0.001 |
| 27.50 | 0.000 | 0.000 | 0.000 | 0.000 | 0.000 | 0.001 |
| 28.50 | 0.000 | 0.000 | 0.000 | 0.001 | 0.001 | 0.001 |
| 29.50 | 0.000 | 0.000 | 0.001 | 0.001 | 0.002 | 0.003 |
| 30.50 | 0.000 | 0.001 | 0.002 | 0.006 | 0.010 | 0.010 |
| 31.50 | 0.010 | 0.016 | 0.022 | 0.034 | 0.034 | 0.029 |
| 32.50 | 0.054 | 0.040 | 0.034 | 0.028 | 0.022 | 0.016 |
| 33.50 | 0.018 | 0.008 | 0.005 | 0.003 | 0.003 | 0.002 |
| 34.50 | 0.000 | 0.000 | 0.000 | 0.000 | 0.001 | 0.001 |
| 41.50 | 0.000 | 0.000 | 0.000 | 0.000 | 0.001 | 0.001 |
| 42.50 | 0.000 | 0.000 | 0.000 | 0.000 | 0.002 | 0.002 |
| 43.50 | 0.000 | 0.001 | 0.001 | 0.002 | 0.006 | 0.005 |
| 44.50 | 0.000 | 0.003 | 0.002 | 0.006 | 0.014 | 0.009 |
| 45.50 | 0.000 | 0.008 | 0.006 | 0.013 | 0.023 | 0.015 |
| 46.50 | 0.004 | 0.028 | 0.013 | 0.022 | 0.029 | 0.020 |
| 47.50 | 0.057 | 0.072 | 0.028 | 0.036 | 0.034 | 0.023 |
| 48.50 | 0.047 | 0.038 | 0.021 | 0.027 | 0.028 | 0.021 |
| 49.50 | 0.002 | 0.009 | 0.008 | 0.012 | 0.017 | 0.014 |
| 50.50 | 0.000 | 0.003 | 0.003 | 0.004 | 0.005 | 0.005 |
| 51.50 | 0.000 | 0.001 | 0.001 | 0.001 | 0.001 | 0.001 |

The spectrum of F in 1/THz, smoothed by a Gaussian of σ = 0.60 THz, up to 54.5 THz and without the empty rows:

| THz | Harmonic | 300 K | 475 K | 650 K | 850 K | 1025 K |
| --- | --- | --- | --- | --- | --- | --- |
| 0.50 | 0.008 | 0.008 | 0.008 | 0.010 | 0.011 | 0.012 |
| 1.50 | 0.026 | 0.030 | 0.029 | 0.032 | 0.036 | 0.037 |
| 2.50 | 0.042 | 0.048 | 0.049 | 0.051 | 0.052 | 0.055 |
| 3.50 | 0.059 | 0.061 | 0.063 | 0.064 | 0.064 | 0.065 |
| 4.50 | 0.073 | 0.073 | 0.076 | 0.072 | 0.073 | 0.073 |
| 5.50 | 0.085 | 0.084 | 0.082 | 0.080 | 0.080 | 0.077 |
| 6.50 | 0.071 | 0.072 | 0.072 | 0.072 | 0.072 | 0.070 |
| 7.50 | 0.064 | 0.066 | 0.067 | 0.067 | 0.067 | 0.066 |
| 8.50 | 0.067 | 0.067 | 0.068 | 0.068 | 0.069 | 0.070 |
| 9.50 | 0.069 | 0.071 | 0.075 | 0.076 | 0.077 | 0.076 |
| 10.50 | 0.082 | 0.080 | 0.080 | 0.079 | 0.077 | 0.075 |
| 11.50 | 0.073 | 0.066 | 0.061 | 0.059 | 0.056 | 0.055 |
| 12.50 | 0.036 | 0.037 | 0.036 | 0.037 | 0.036 | 0.037 |
| 13.50 | 0.026 | 0.032 | 0.031 | 0.033 | 0.033 | 0.034 |
| 14.50 | 0.038 | 0.038 | 0.037 | 0.037 | 0.037 | 0.036 |
| 15.50 | 0.041 | 0.035 | 0.035 | 0.034 | 0.034 | 0.034 |
| 16.50 | 0.029 | 0.031 | 0.032 | 0.034 | 0.033 | 0.032 |
| 17.50 | 0.041 | 0.037 | 0.034 | 0.033 | 0.029 | 0.029 |
| 18.50 | 0.031 | 0.026 | 0.026 | 0.024 | 0.022 | 0.023 |
| 19.50 | 0.019 | 0.016 | 0.017 | 0.016 | 0.016 | 0.016 |
| 20.50 | 0.013 | 0.011 | 0.010 | 0.011 | 0.011 | 0.010 |
| 21.50 | 0.006 | 0.006 | 0.006 | 0.005 | 0.005 | 0.005 |
| 22.50 | 0.001 | 0.001 | 0.002 | 0.002 | 0.002 | 0.002 |
| 23.50 | 0.000 | 0.001 | 0.001 | 0.001 | 0.001 | 0.002 |
| 24.50 | 0.000 | 0.000 | 0.001 | 0.001 | 0.001 | 0.001 |
| 25.50 | 0.000 | 0.000 | 0.000 | 0.001 | 0.001 | 0.001 |
| 26.50 | 0.000 | 0.000 | 0.000 | 0.001 | 0.001 | 0.001 |
| 27.50 | 0.000 | 0.000 | 0.000 | 0.000 | 0.001 | 0.001 |
| 28.50 | 0.000 | 0.000 | 0.000 | 0.000 | 0.000 | 0.001 |

The spectrum of Ca in 1/THz, smoothed by a Gaussian of σ = 0.60 THz, up to 54.5 THz and without the empty rows:

| THz | Harmonic | 300 K | 475 K | 650 K | 850 K | 1025 K |
| --- | --- | --- | --- | --- | --- | --- |
| 0.50 | 0.014 | 0.013 | 0.014 | 0.018 | 0.020 | 0.022 |
| 1.50 | 0.044 | 0.048 | 0.051 | 0.059 | 0.064 | 0.067 |
| 2.50 | 0.068 | 0.078 | 0.080 | 0.087 | 0.090 | 0.099 |
| 3.50 | 0.085 | 0.094 | 0.100 | 0.107 | 0.110 | 0.116 |
| 4.50 | 0.106 | 0.117 | 0.123 | 0.124 | 0.127 | 0.132 |
| 5.50 | 0.128 | 0.132 | 0.130 | 0.127 | 0.127 | 0.125 |
| 6.50 | 0.127 | 0.125 | 0.123 | 0.116 | 0.116 | 0.108 |
| 7.50 | 0.104 | 0.099 | 0.100 | 0.094 | 0.093 | 0.086 |
| 8.50 | 0.086 | 0.082 | 0.081 | 0.076 | 0.070 | 0.066 |
| 9.50 | 0.080 | 0.071 | 0.066 | 0.060 | 0.055 | 0.053 |
| 10.50 | 0.069 | 0.058 | 0.051 | 0.049 | 0.044 | 0.042 |
| 11.50 | 0.052 | 0.040 | 0.036 | 0.033 | 0.031 | 0.029 |
| 12.50 | 0.020 | 0.017 | 0.016 | 0.017 | 0.017 | 0.017 |
| 13.50 | 0.004 | 0.007 | 0.007 | 0.009 | 0.010 | 0.010 |
| 14.50 | 0.002 | 0.004 | 0.005 | 0.006 | 0.006 | 0.006 |
| 15.50 | 0.002 | 0.003 | 0.004 | 0.004 | 0.004 | 0.005 |
| 16.50 | 0.002 | 0.002 | 0.003 | 0.003 | 0.004 | 0.004 |
| 17.50 | 0.002 | 0.003 | 0.003 | 0.003 | 0.003 | 0.003 |
| 18.50 | 0.002 | 0.002 | 0.003 | 0.003 | 0.003 | 0.003 |
| 19.50 | 0.002 | 0.002 | 0.002 | 0.002 | 0.002 | 0.002 |
| 20.50 | 0.001 | 0.001 | 0.001 | 0.001 | 0.001 | 0.001 |
| 21.50 | 0.000 | 0.000 | 0.001 | 0.001 | 0.001 | 0.001 |
| 22.50 | 0.000 | 0.000 | 0.000 | 0.000 | 0.000 | 0.001 |

The spectrum of Cr in 1/THz, smoothed by a Gaussian of σ = 0.60 THz, up to 54.5 THz and without the empty rows:

| THz | Harmonic | 300 K | 475 K | 650 K | 850 K | 1025 K |
| --- | --- | --- | --- | --- | --- | --- |
| 0.50 | 0.027 | 0.028 | 0.029 | 0.031 | 0.032 | 0.035 |
| 1.50 | 0.080 | 0.086 | 0.084 | 0.085 | 0.088 | 0.086 |
| 2.50 | 0.079 | 0.085 | 0.083 | 0.081 | 0.080 | 0.081 |
| 3.50 | 0.064 | 0.065 | 0.065 | 0.061 | 0.060 | 0.062 |
| 4.50 | 0.050 | 0.052 | 0.051 | 0.048 | 0.048 | 0.050 |
| 5.50 | 0.045 | 0.045 | 0.042 | 0.041 | 0.039 | 0.040 |
| 6.50 | 0.031 | 0.031 | 0.031 | 0.031 | 0.031 | 0.030 |
| 7.50 | 0.024 | 0.027 | 0.029 | 0.029 | 0.031 | 0.032 |
| 8.50 | 0.038 | 0.040 | 0.041 | 0.040 | 0.042 | 0.044 |
| 9.50 | 0.045 | 0.046 | 0.049 | 0.049 | 0.051 | 0.053 |
| 10.50 | 0.052 | 0.053 | 0.055 | 0.053 | 0.058 | 0.056 |
| 11.50 | 0.040 | 0.040 | 0.038 | 0.039 | 0.038 | 0.038 |
| 12.50 | 0.013 | 0.017 | 0.018 | 0.021 | 0.021 | 0.024 |
| 13.50 | 0.009 | 0.014 | 0.019 | 0.024 | 0.026 | 0.028 |
| 14.50 | 0.025 | 0.035 | 0.043 | 0.046 | 0.044 | 0.045 |
| 15.50 | 0.067 | 0.057 | 0.058 | 0.054 | 0.049 | 0.051 |
| 16.50 | 0.054 | 0.049 | 0.045 | 0.045 | 0.042 | 0.042 |
| 17.50 | 0.048 | 0.041 | 0.036 | 0.036 | 0.032 | 0.032 |
| 18.50 | 0.030 | 0.028 | 0.031 | 0.032 | 0.031 | 0.033 |
| 19.50 | 0.035 | 0.037 | 0.041 | 0.039 | 0.042 | 0.039 |
| 20.50 | 0.057 | 0.048 | 0.040 | 0.039 | 0.039 | 0.031 |
| 21.50 | 0.034 | 0.027 | 0.025 | 0.020 | 0.018 | 0.014 |
| 22.50 | 0.004 | 0.004 | 0.005 | 0.005 | 0.005 | 0.005 |
| 23.50 | 0.000 | 0.001 | 0.002 | 0.002 | 0.002 | 0.003 |
| 24.50 | 0.000 | 0.001 | 0.001 | 0.001 | 0.002 | 0.002 |
| 25.50 | 0.000 | 0.000 | 0.001 | 0.001 | 0.001 | 0.001 |
| 26.50 | 0.000 | 0.000 | 0.001 | 0.001 | 0.001 | 0.001 |
| 27.50 | 0.000 | 0.000 | 0.001 | 0.001 | 0.001 | 0.001 |
| 28.50 | 0.000 | 0.000 | 0.001 | 0.001 | 0.001 | 0.001 |
| 29.50 | 0.000 | 0.000 | 0.001 | 0.001 | 0.002 | 0.002 |
| 30.50 | 0.000 | 0.001 | 0.002 | 0.004 | 0.006 | 0.006 |
| 31.50 | 0.005 | 0.009 | 0.012 | 0.018 | 0.019 | 0.015 |
| 32.50 | 0.028 | 0.023 | 0.018 | 0.015 | 0.013 | 0.009 |
| 33.50 | 0.009 | 0.005 | 0.003 | 0.002 | 0.002 | 0.002 |
| 34.50 | 0.000 | 0.000 | 0.000 | 0.001 | 0.001 | 0.001 |

The spectrum of Ga in 1/THz, smoothed by a Gaussian of σ = 0.60 THz, up to 54.5 THz and without the empty rows:

| THz | Harmonic | 300 K | 475 K | 650 K | 850 K | 1025 K |
| --- | --- | --- | --- | --- | --- | --- |
| 0.50 | 0.020 | 0.018 | 0.018 | 0.025 | 0.027 | 0.029 |
| 1.50 | 0.062 | 0.070 | 0.067 | 0.075 | 0.082 | 0.080 |
| 2.50 | 0.094 | 0.103 | 0.099 | 0.101 | 0.097 | 0.100 |
| 3.50 | 0.091 | 0.091 | 0.094 | 0.096 | 0.092 | 0.095 |
| 4.50 | 0.090 | 0.089 | 0.096 | 0.093 | 0.092 | 0.092 |
| 5.50 | 0.089 | 0.090 | 0.093 | 0.088 | 0.087 | 0.084 |
| 6.50 | 0.077 | 0.076 | 0.075 | 0.073 | 0.071 | 0.070 |
| 7.50 | 0.054 | 0.056 | 0.057 | 0.057 | 0.056 | 0.057 |
| 8.50 | 0.049 | 0.049 | 0.049 | 0.050 | 0.050 | 0.052 |
| 9.50 | 0.050 | 0.048 | 0.053 | 0.053 | 0.056 | 0.056 |
| 10.50 | 0.053 | 0.053 | 0.054 | 0.053 | 0.055 | 0.053 |
| 11.50 | 0.049 | 0.048 | 0.043 | 0.041 | 0.039 | 0.038 |
| 12.50 | 0.033 | 0.029 | 0.026 | 0.027 | 0.026 | 0.026 |
| 13.50 | 0.020 | 0.026 | 0.024 | 0.025 | 0.024 | 0.024 |
| 14.50 | 0.033 | 0.029 | 0.026 | 0.025 | 0.026 | 0.027 |
| 15.50 | 0.025 | 0.024 | 0.024 | 0.026 | 0.029 | 0.029 |
| 16.50 | 0.026 | 0.031 | 0.032 | 0.032 | 0.031 | 0.029 |
| 17.50 | 0.043 | 0.037 | 0.033 | 0.028 | 0.024 | 0.023 |
| 18.50 | 0.025 | 0.019 | 0.017 | 0.015 | 0.013 | 0.014 |
| 19.50 | 0.009 | 0.007 | 0.007 | 0.007 | 0.007 | 0.007 |
| 20.50 | 0.003 | 0.003 | 0.003 | 0.003 | 0.003 | 0.004 |
| 21.50 | 0.001 | 0.001 | 0.001 | 0.002 | 0.002 | 0.002 |
| 22.50 | 0.000 | 0.001 | 0.001 | 0.001 | 0.001 | 0.002 |
| 23.50 | 0.000 | 0.000 | 0.001 | 0.001 | 0.001 | 0.001 |
| 24.50 | 0.000 | 0.000 | 0.001 | 0.001 | 0.001 | 0.001 |
| 25.50 | 0.000 | 0.000 | 0.000 | 0.001 | 0.001 | 0.001 |
| 26.50 | 0.000 | 0.000 | 0.000 | 0.001 | 0.001 | 0.001 |
| 27.50 | 0.000 | 0.000 | 0.000 | 0.000 | 0.001 | 0.001 |
| 28.50 | 0.000 | 0.000 | 0.000 | 0.000 | 0.000 | 0.001 |

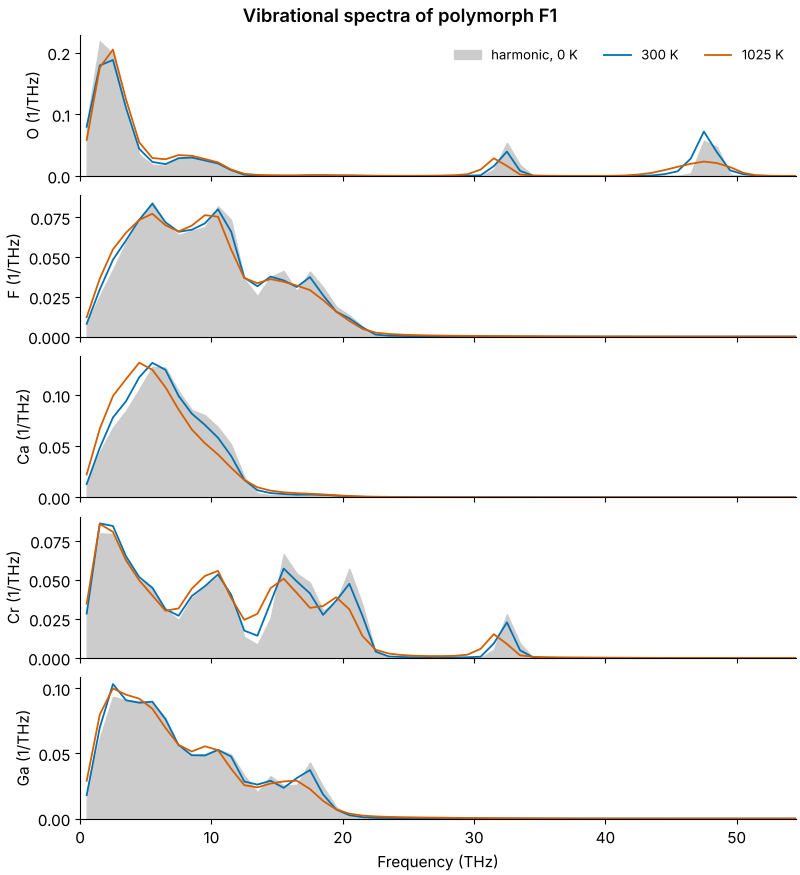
Each element's vibrational spectrum in polymorph F1, from its velocities at 300 and 1025 K, over the harmonic spectrum of the same box at 0 K (grey). Each curve has an area of 1.

Each element's mean frequency is the first moment of its spectrum before smoothing, from 0.2 THz to a quarter above the highest harmonic mode. Broad tails count in it, so it can rise while the peaks fall. The table has it in THz, with the error from the scatter between parts of the run, and its change from the harmonic one.

| Element | Harmonic | 300 K | 475 K | 650 K | 850 K | 1025 K |
| --- | --- | --- | --- | --- | --- | --- |
| O | 10.78 | 12.63 ± 0.15 (+17.2%) | 9.22 ± 0.09 (−14.5%) | 11.26 ± 0.34 (+4.4%) | 12.80 ± 0.42 (+18.7%) | 10.72 ± 0.25 (−0.6%) |
| F | 9.56 | 9.39 ± 0.06 (−1.8%) | 9.36 ± 0.03 (−2.1%) | 9.32 ± 0.03 (−2.5%) | 9.23 ± 0.07 (−3.4%) | 9.21 ± 0.04 (−3.6%) |
| Ca | 6.65 | 6.47 ± 0.04 (−2.7%) | 6.38 ± 0.02 (−4.1%) | 6.25 ± 0.04 (−6.0%) | 6.15 ± 0.03 (−7.6%) | 6.05 ± 0.01 (−9.1%) |
| Cr | 11.23 | 10.83 ± 0.21 (−3.6%) | 10.79 ± 0.17 (−3.9%) | 10.90 ± 0.14 (−2.9%) | 10.87 ± 0.23 (−3.2%) | 10.56 ± 0.02 (−5.9%) |
| Ga | 7.90 | 7.78 ± 0.12 (−1.6%) | 7.72 ± 0.05 (−2.3%) | 7.60 ± 0.02 (−3.9%) | 7.58 ± 0.04 (−4.1%) | 7.56 ± 0.02 (−4.4%) |

## Core-level photoemission of Ca3Cr2Ga2O3F18, polymorph F1

A core electron's binding energy is the cost of taking it out, and has two parts. The first is the depth of its level in the ground state, which follows the electrostatic potential at the atom. The second is the energy that the other electrons gain as they screen the hole. The second's change between crystals can outweigh the first's, so both are calculated. What the hole adds to the depth is E(hole) − E(ground) + the level in that supercell + the images' correction, or in a metal less the Fermi level in place of that correction. Softer PAW files move the zero of all levels, so a supercell's level differs from that in the crystal's own cell.

The depths come from the crystal's own cell, in r²SCAN+U at a cutoff of 500 eV, on the structure that r²SCAN+rVV10 relaxed. They are repeated in LAK, a meta-GGA of another design, for an error bar. A level includes exchange and correlation, and feels the potential over its own shell, so its shifts differ from shell to shell, and from those of the electrostatic potential at the core. The holes are made one at a time in supercells, in the same functional at 450 eV with the atoms held, and with softer PAW files for the atoms that only screen. They are made on sites that are picked to differ in depth and in neighbours, and each other site takes the screening of the one that is most like it in both.

Every energy with a hole holds a constant of that atom's PAW file, so the sums below aren't binding energies, and only their differences between crystals or sites have meaning. Each crystal's energies are counted from its own valence top, or from its Fermi level if it has no gap. A spectrometer counts from the Fermi level, whose place in a gap depends on the sample, so a measurement would shift all of one insulator's lines together, and their spacings are the safer test. Spin–orbit partners, multiplets and satellites aren't calculated.

Ordering of polymorph F1: F1-1, P1, 56 atoms, standing for orderings with 85% of the polymorph's weight at 300 K.

Spins in F1-1 are collinear and opposed, as relaxed, which need not be the lowest order; in CrF3 are parallel (ferromagnetic), as relaxed, which need not be the lowest order; in O2 are parallel (ferromagnetic), as relaxed, which need not be the lowest order. U − J is 2.2 eV on Cr (set by HSE06's moment), in r²SCAN and LAK alike. The orbitals' filling isn't controlled, so a shell that can be filled in several ways need not be in the lowest, or in the same one in every run.

For reference, CaGaF5, CrF3, CaF2 and O2 are relaxed in the same way and put through the same calculation. They made up the lowest mixture of competing phases at 0 K in the learned potential of the structure search. DFT may favour another mixture, so a sample that split could hold other phases, with other spectra.

### Ca3Cr2Ga2O3F18, polymorph F1, ordering F1-1

Within 0.02 Å its space group is P1, and its cell of 56 atoms has these vectors in Å, which fix x, y and z: a₁ = (7.1901, 0.0067, -0.0033); a₂ = (0.8899, 9.0312, -0.0014); a₃ = (2.0001, 4.0977, 11.7316). Each atom's number in VASP's tables for this cell (a supercell has its own), its site and its fractional coordinates are:

(This output is printed above, under “Field gradients and hyperfine fields at the nuclei of Ca3Cr2Ga2O3F18, polymorph F1”.)

(This table is printed above, under “Field gradients and hyperfine fields at the nuclei of Ca3Cr2Ga2O3F18, polymorph F1”.)

The ground state in r²SCAN+U, on a 4×3×2 mesh, where the highest filled level is at 0.6867 and the lowest empty one at 2.1856 eV. Its core levels, by atom, are:

```
       N       E                     dE             d eps       ncg     rms          rms(c)
DAV:  23    -0.496747894559E+03   -0.73171E-05   -0.34468E-05 14536   0.444E-02
   1 F= -.49674789E+03 E0= -.49674789E+03  d E =-.304468E-31  mag=    -3.9998

the core state eigenenergies are
   1-  1s   -519.7233
   2-  1s   -519.7564
   3-  1s   -519.2755
   4-  1s   -519.7169
   5-  1s   -519.7492
   6-  1s   -519.2754
   7-  1s   -667.5139
   8-  1s   -667.8497
   9-  1s   -668.6832
  10-  1s   -668.1241
  11-  1s   -667.4415
  12-  1s   -668.3668
  13-  1s   -667.7776
  14-  1s   -667.9387
  15-  1s   -668.3173
  16-  1s   -668.0140
  17-  1s   -667.4485
  18-  1s   -668.1520
  19-  1s   -668.3527
  20-  1s   -667.1436
  21-  1s   -667.1640
  22-  1s   -667.9587
  23-  1s   -667.5167
  24-  1s   -668.6170
  25-  1s   -667.5106
  26-  1s   -667.8450
  27-  1s   -668.6818
  28-  1s   -668.1380
  29-  1s   -667.4501
  30-  1s   -668.3674
  31-  1s   -667.7717
  32-  1s   -667.9419
  33-  1s   -668.3160
  34-  1s   -668.0019
  35-  1s   -667.4554
  36-  1s   -668.1590
  37-  1s   -668.3591
  38-  1s   -667.1460
  39-  1s   -667.1655
  40-  1s   -667.9682
  41-  1s   -667.5124
  42-  1s   -668.6125
  43-  1s  -3980.3033  2s   -417.0604  2p   -337.8022
  44-  1s  -3980.5886  2s   -417.3375  2p   -338.0802
  45-  1s  -3980.3099  2s   -417.0742  2p   -337.8153
  46-  1s  -3980.2961  2s   -417.0536  2p   -337.7954
  47-  1s  -3980.5890  2s   -417.3379  2p   -338.0806
  48-  1s  -3980.3240  2s   -417.0879  2p   -337.8290
  49-  1s  -5926.6917  2s   -679.6332  2p   -573.9037
  50-  1s  -5929.7297  2s   -683.1989  2p   -577.4372
  51-  1s  -5926.7363  2s   -679.6761  2p   -573.9468
  52-  1s  -5929.7305  2s   -683.1992  2p   -577.4377
  53-  1s -10288.0507  2s  -1276.4357  2p  -1114.2283  3s   -150.1636  3p   -100.1292
  54-  1s -10287.9760  2s  -1276.3517  2p  -1114.1453  3s   -150.0730  3p   -100.0379
  55-  1s -10288.0563  2s  -1276.4416  2p  -1114.2342  3s   -150.1699  3p   -100.1356
  56-  1s -10287.9707  2s  -1276.3463  2p  -1114.1399  3s   -150.0677  3p   -100.0326
```

The ground state in LAK+U, on a 4×3×2 mesh, where the highest filled level is at 0.6685 and the lowest empty one at 2.2303 eV. Its core levels, by atom, are:

```
       N       E                     dE             d eps       ncg     rms          rms(c)
DAV:  25    -0.219908632661E+03    0.61629E-05   -0.21223E-05 12840   0.413E-02
   1 F= -.21990863E+03 E0= -.21990863E+03  d E =-.476775E-12  mag=    -3.9999

the core state eigenenergies are
   1-  1s   -520.4701
   2-  1s   -520.4966
   3-  1s   -520.0116
   4-  1s   -520.4630
   5-  1s   -520.4893
   6-  1s   -520.0101
   7-  1s   -668.4483
   8-  1s   -668.7950
   9-  1s   -669.6041
  10-  1s   -669.0630
  11-  1s   -668.3824
  12-  1s   -669.2705
  13-  1s   -668.6728
  14-  1s   -668.8918
  15-  1s   -669.2226
  16-  1s   -668.9450
  17-  1s   -668.3754
  18-  1s   -669.0807
  19-  1s   -669.2756
  20-  1s   -668.0593
  21-  1s   -668.0888
  22-  1s   -668.8826
  23-  1s   -668.4527
  24-  1s   -669.5448
  25-  1s   -668.4461
  26-  1s   -668.7924
  27-  1s   -669.6018
  28-  1s   -669.0744
  29-  1s   -668.3881
  30-  1s   -669.2699
  31-  1s   -668.6698
  32-  1s   -668.8945
  33-  1s   -669.2198
  34-  1s   -668.9356
  35-  1s   -668.3822
  36-  1s   -669.0867
  37-  1s   -669.2805
  38-  1s   -668.0592
  39-  1s   -668.0914
  40-  1s   -668.8913
  41-  1s   -668.4493
  42-  1s   -669.5396
  43-  1s  -3987.0898  2s   -420.3014  2p   -341.1929
  44-  1s  -3987.3607  2s   -420.5652  2p   -341.4575
  45-  1s  -3987.0720  2s   -420.2920  2p   -341.1828
  46-  1s  -3987.0827  2s   -420.2947  2p   -341.1862
  47-  1s  -3987.3619  2s   -420.5662  2p   -341.4586
  48-  1s  -3987.0846  2s   -420.3041  2p   -341.1949
  49-  1s  -5935.9248  2s   -683.9688  2p   -578.7047
  50-  1s  -5939.0679  2s   -687.5564  2p   -582.2909
  51-  1s  -5935.9701  2s   -684.0118  2p   -578.7480
  52-  1s  -5939.0671  2s   -687.5553  2p   -582.2898
  53-  1s -10300.2957  2s  -1282.3506  2p  -1120.8742  3s   -152.9909  3p   -102.6034
  54-  1s -10300.2235  2s  -1282.2695  2p  -1120.7940  3s   -152.8976  3p   -102.5091
  55-  1s -10300.3001  2s  -1282.3553  2p  -1120.8789  3s   -152.9963  3p   -102.6088
  56-  1s -10300.2195  2s  -1282.2655  2p  -1120.7900  3s   -152.8934  3p   -102.5050
```

A level's depth is the highest filled level less its own energy:

| Site | Shell | Depth in r²SCAN (eV) | Depth in LAK (eV) |
| --- | --- | --- | --- |
| O1 | 1s | 520.410 | 521.139 |
| O2 | 1s | 520.443 | 521.165 |
| O3 | 1s | 519.962 | 520.680 |
| O4 | 1s | 520.404 | 521.131 |
| O5 | 1s | 520.436 | 521.158 |
| O6 | 1s | 519.962 | 520.679 |
| F1 | 1s | 668.201 | 669.117 |
| F2 | 1s | 668.536 | 669.463 |
| F3 | 1s | 669.370 | 670.273 |
| F4 | 1s | 668.811 | 669.731 |
| F5 | 1s | 668.128 | 669.051 |
| F6 | 1s | 669.053 | 669.939 |
| F7 | 1s | 668.464 | 669.341 |
| F8 | 1s | 668.625 | 669.560 |
| F9 | 1s | 669.004 | 669.891 |
| F10 | 1s | 668.701 | 669.614 |
| F11 | 1s | 668.135 | 669.044 |
| F12 | 1s | 668.839 | 669.749 |
| F13 | 1s | 669.039 | 669.944 |
| F14 | 1s | 667.830 | 668.728 |
| F15 | 1s | 667.851 | 668.757 |
| F16 | 1s | 668.645 | 669.551 |
| F17 | 1s | 668.203 | 669.121 |
| F18 | 1s | 669.304 | 670.213 |
| F19 | 1s | 668.197 | 669.115 |
| F20 | 1s | 668.532 | 669.461 |
| F21 | 1s | 669.368 | 670.270 |
| F22 | 1s | 668.825 | 669.743 |
| F23 | 1s | 668.137 | 669.057 |
| F24 | 1s | 669.054 | 669.938 |
| F25 | 1s | 668.458 | 669.338 |
| F26 | 1s | 668.629 | 669.563 |
| F27 | 1s | 669.003 | 669.888 |
| F28 | 1s | 668.689 | 669.604 |
| F29 | 1s | 668.142 | 669.051 |
| F30 | 1s | 668.846 | 669.755 |
| F31 | 1s | 669.046 | 669.949 |
| F32 | 1s | 667.833 | 668.728 |
| F33 | 1s | 667.852 | 668.760 |
| F34 | 1s | 668.655 | 669.560 |
| F35 | 1s | 668.199 | 669.118 |
| F36 | 1s | 669.299 | 670.208 |
| Ca1 | 2p | 338.489 | 341.861 |
| Ca2 | 2p | 338.767 | 342.126 |
| Ca3 | 2p | 338.502 | 341.851 |
| Ca4 | 2p | 338.482 | 341.855 |
| Ca5 | 2p | 338.767 | 342.127 |
| Ca6 | 2p | 338.516 | 341.863 |
| Cr1 | 2p | 574.590 | 579.373 |
| Cr2 | 2p | 578.124 | 582.959 |
| Cr3 | 2p | 574.634 | 579.417 |
| Cr4 | 2p | 578.124 | 582.958 |
| Ga1 | 2p | 1114.915 | 1121.543 |
| Ga2 | 2p | 1114.832 | 1121.463 |
| Ga3 | 2p | 1114.921 | 1121.547 |
| Ga4 | 2p | 1114.827 | 1121.458 |

Its holes are made in a supercell of 112 atoms, in which a hole's images lie at least 11.0 Å away. The electron leaves the cell, whose charge a uniform background cancels.

The charge's images are screened by the electrons' permittivity, which r²SCAN gives, for independent particles and at zero frequency, as:

```
  frequency dependent      REAL DIELECTRIC FUNCTION (independent particle, no local field effects) density-density
     E(ev)        X           Y           Z
  ------------------------------------------------
    0.000000    2.343604    2.479825    2.291291
```

Only the diagonal is shown and used.

With it, Ewald's sum for a point charge in this supercell gives 0.751 eV, which the images have taken off the hole's energy and is added back.

The hole in O4 gave nothing, since the electrons didn't settle.

The hole in O6 gave nothing, since it ran out of time.

A hole in F14's 1s shell, on a 2×2×2 mesh, with a net moment of 8 μB before it. The settings with the hole are below, and then the last cycles without it and with it.

```
ENCUT = 450
LREAL = Auto
NBANDS = 425
ISMEAR = 0
SIGMA = 0.03
ISPIN = 2
LDAU = True
LDAUL = -1 -1 -1 -1 2 -1
LDAUU = 0.0 0.0 0.0 0.0 2.2 0.0
METAGGA = R2SCAN
ICORELEVEL = 2
CLNT = 2
CLN = 1
CLL = 0
CLZ = 1
NELECT = 808.0
NUPDOWN = -8

       N       E                     dE             d eps       ncg     rms          rms(c)
DAV:  20    -0.933556366779E+03    0.55444E-04   -0.15557E-03 18255   0.148E-01    0.554E-02
DAV:  21    -0.933556321353E+03    0.45426E-04   -0.32578E-04 10005   0.885E-02
   1 F= -.93355632E+03 E0= -.93355632E+03  d E =-.155895E-20  mag=    -8.0003
the core state eigenenergies are
  13-  1s   -668.6266

       N       E                     dE             d eps       ncg     rms          rms(c)
DAV:  15    -0.111038621684E+04   -0.38041E-04   -0.19853E-03 23745   0.155E-01    0.475E-02
DAV:  16    -0.111038616745E+04    0.49390E-04   -0.16235E-04 10395   0.805E-02
   1 F= -.11103862E+04 E0= -.11103862E+04  d E =-.269750E-52  mag=    -7.9976
```

VASP's list of core levels for the supercell without the hole has it at -668.6266 eV. So the hole adds (-1110.386) − (-933.556) + (-668.627) + 0.751 = -844.706 eV to the level's depth.

A hole in F26's 1s shell, on a 2×2×2 mesh, with a net moment of 8 μB before it. The settings with the hole are below, and then the last cycles without it and with it.

```
ENCUT = 450
LREAL = Auto
NBANDS = 425
ISMEAR = 0
SIGMA = 0.03
ISPIN = 2
LDAU = True
LDAUL = -1 -1 -1 -1 2 -1
LDAUU = 0.0 0.0 0.0 0.0 2.2 0.0
METAGGA = R2SCAN
ICORELEVEL = 2
CLNT = 2
CLN = 1
CLL = 0
CLZ = 1
NELECT = 808.0
NUPDOWN = -8

       N       E                     dE             d eps       ncg     rms          rms(c)
DAV:  20    -0.933550194574E+03    0.99223E-04   -0.14533E-03 16305   0.147E-01    0.541E-02
DAV:  21    -0.933550152095E+03    0.42479E-04   -0.33508E-04 10260   0.968E-02
   1 F= -.93355015E+03 E0= -.93355015E+03  d E =-.730406E-12  mag=    -8.0003
the core state eigenenergies are
  13-  1s   -669.4229

       N       E                     dE             d eps       ncg     rms          rms(c)
DAV:  15    -0.110949310924E+04    0.13428E-03   -0.43257E-04 10545   0.128E-01    0.326E-02
DAV:  16    -0.110949313061E+04   -0.21368E-04   -0.76838E-04 15405   0.108E-01
   1 F= -.11094931E+04 E0= -.11094931E+04  d E =-.599105E-28  mag=    -8.0000
```

VASP's list of core levels for the supercell without the hole has it at -669.4229 eV. So the hole adds (-1109.493) − (-933.550) + (-669.423) + 0.751 = -844.615 eV to the level's depth.

A hole in Ca3's 2p shell, on a 2×2×2 mesh, with a net moment of 8 μB before it. The settings with the hole are below, and then the last cycles without it and with it.

```
ENCUT = 450
LREAL = Auto
NBANDS = 426
ISMEAR = 0
SIGMA = 0.03
ISPIN = 2
LDAU = True
LDAUL = -1 -1 -1 -1 2 -1
LDAUU = 0.0 0.0 0.0 0.0 2.2 0.0
NELECT = 810.0
METAGGA = R2SCAN
ICORELEVEL = 2
CLNT = 3
CLN = 2
CLL = 1
CLZ = 1
NUPDOWN = -8

       N       E                     dE             d eps       ncg     rms          rms(c)
DAV:  22    -0.938559655567E+03   -0.88848E-04   -0.17340E-03 10768   0.164E-01    0.281E-02
DAV:  23    -0.938559708917E+03   -0.53350E-04   -0.11015E-03 10584   0.115E-01
   1 F= -.93855971E+03 E0= -.93855971E+03  d E =-.194007E-12  mag=    -8.0000
the core state eigenenergies are
  85-  1s  -3981.4378  2s   -418.2221  2p   -338.9611

       N       E                     dE             d eps       ncg     rms          rms(c)
DAV:  23    -0.110524966904E+04   -0.87788E-04   -0.14402E-03 12224   0.120E-01    0.864E-02
DAV:  24    -0.110524965026E+04    0.18773E-04   -0.51978E-04  8288   0.118E-01
   1 F= -.11052497E+04 E0= -.11052497E+04  d E =-.248862E-18  mag=    -8.0005
```

VASP's list of core levels for the supercell without the hole has it at -338.9611 eV. So the hole adds (-1105.250) − (-938.560) + (-338.961) + 0.751 = -504.900 eV to the level's depth.

A hole in Ca5's 2p shell, on a 2×2×2 mesh, with a net moment of 8 μB before it. The settings with the hole are below, and then the last cycles without it and with it.

```
ENCUT = 450
LREAL = Auto
NBANDS = 426
ISMEAR = 0
SIGMA = 0.03
ISPIN = 2
LDAU = True
LDAUL = -1 -1 -1 -1 2 -1
LDAUU = 0.0 0.0 0.0 0.0 2.2 0.0
NELECT = 810.0
METAGGA = R2SCAN
ICORELEVEL = 2
CLNT = 3
CLN = 2
CLL = 1
CLZ = 1
NUPDOWN = -8

       N       E                     dE             d eps       ncg     rms          rms(c)
DAV:  22    -0.938562535949E+03   -0.12450E-03   -0.16710E-03 11136   0.153E-01    0.349E-02
DAV:  23    -0.938562524025E+03    0.11924E-04   -0.89351E-04  9408   0.141E-01
   1 F= -.93856252E+03 E0= -.93856252E+03  d E =-.746357E-15  mag=    -8.0001
the core state eigenenergies are
  85-  1s  -3981.7113  2s   -418.4802  2p   -339.2208

       N       E                     dE             d eps       ncg     rms          rms(c)
DAV:  16    -0.110496343494E+04    0.14221E-04   -0.18895E-03 12656   0.132E-01    0.149E-01
DAV:  17    -0.110496335977E+04    0.75175E-04   -0.10229E-03 12184   0.122E-01
   1 F= -.11049634E+04 E0= -.11049632E+04  d E =-.313176E-03  mag=    -8.0005
```

VASP's list of core levels for the supercell without the hole has it at -339.2208 eV. So the hole adds (-1104.963) − (-938.563) + (-339.221) + 0.751 = -504.871 eV to the level's depth.

The hole in Cr2 gave nothing, since the spins slid into another state when the hole was made.

The hole in Cr3 gave nothing, since the electrons didn't settle.

A hole in Ga2's 2p shell, on a 2×2×2 mesh, with a net moment of 8 μB before it. The settings with the hole are below, and then the last cycles without it and with it.

```
ENCUT = 450
LREAL = Auto
NBANDS = 430
ISMEAR = 0
SIGMA = 0.03
ISPIN = 2
LDAU = True
LDAUL = -1 -1 -1 2 -1 -1
LDAUU = 0.0 0.0 0.0 2.2 0.0 0.0
NELECT = 818.0
METAGGA = R2SCAN
ICORELEVEL = 2
CLNT = 5
CLN = 2
CLL = 1
CLZ = 1
NUPDOWN = -8

       N       E                     dE             d eps       ncg     rms          rms(c)
DAV:  21    -0.933381716706E+03   -0.96248E-04   -0.25483E-03 16288   0.145E-01    0.524E-02
DAV:  22    -0.933381748765E+03   -0.32059E-04   -0.85581E-04  9176   0.113E-01
   1 F= -.93338175E+03 E0= -.93338175E+03  d E =-.394663E-13  mag=    -7.9999
the core state eigenenergies are
 105-  1s -10289.1749  2s  -1277.5526  2p  -1115.3459  3s   -151.2766  3p   -101.2417

       N       E                     dE             d eps       ncg     rms          rms(c)
DAV:  16    -0.128904858344E+04    0.12794E-03   -0.12981E-03 16032   0.145E-01    0.776E-02
DAV:  17    -0.128904847886E+04    0.10458E-03   -0.34420E-04 10136   0.125E-01
   1 F= -.12890485E+04 E0= -.12890485E+04  d E =-.161765E-17  mag=    -8.0054
```

VASP's list of core levels for the supercell without the hole has it at -1115.3459 eV. So the hole adds (-1289.048) − (-933.382) + (-1115.346) + 0.751 = -1470.262 eV to the level's depth.

| Site | Depth (eV) | Hole taken from | What it adds (eV) | Sum (eV) |
| --- | --- | --- | --- | --- |
| F1 | 668.201 | F26 | -844.615 | -176.414 |
| F2 | 668.536 | F26 | -844.615 | -176.079 |
| F3 | 669.370 | F26 | -844.615 | -175.245 |
| F4 | 668.811 | F26 | -844.615 | -175.804 |
| F5 | 668.128 | F14 | -844.706 | -176.577 |
| F6 | 669.053 | F14 | -844.706 | -175.652 |
| F7 | 668.464 | F26 | -844.615 | -176.151 |
| F8 | 668.625 | F26 | -844.615 | -175.990 |
| F9 | 669.004 | F14 | -844.706 | -175.702 |
| F10 | 668.701 | F26 | -844.615 | -175.914 |
| F11 | 668.135 | F26 | -844.615 | -176.480 |
| F12 | 668.839 | F26 | -844.615 | -175.776 |
| F13 | 669.039 | F26 | -844.615 | -175.576 |
| F14 | 667.830 | F14 | -844.706 | -176.875 |
| F15 | 667.851 | F14 | -844.706 | -176.855 |
| F16 | 668.645 | F26 | -844.615 | -175.970 |
| F17 | 668.203 | F26 | -844.615 | -176.412 |
| F18 | 669.304 | F26 | -844.615 | -175.311 |
| F19 | 668.197 | F26 | -844.615 | -176.418 |
| F20 | 668.532 | F26 | -844.615 | -176.083 |
| F21 | 669.368 | F26 | -844.615 | -175.246 |
| F22 | 668.825 | F26 | -844.615 | -175.790 |
| F23 | 668.137 | F14 | -844.706 | -176.569 |
| F24 | 669.054 | F14 | -844.706 | -175.651 |
| F25 | 668.458 | F26 | -844.615 | -176.157 |
| F26 | 668.629 | F26 | -844.615 | -175.986 |
| F27 | 669.003 | F14 | -844.706 | -175.703 |
| F28 | 668.689 | F26 | -844.615 | -175.926 |
| F29 | 668.142 | F26 | -844.615 | -176.473 |
| F30 | 668.846 | F26 | -844.615 | -175.769 |
| F31 | 669.046 | F26 | -844.615 | -175.569 |
| F32 | 667.833 | F14 | -844.706 | -176.873 |
| F33 | 667.852 | F14 | -844.706 | -176.853 |
| F34 | 668.655 | F26 | -844.615 | -175.960 |
| F35 | 668.199 | F26 | -844.615 | -176.416 |
| F36 | 669.299 | F26 | -844.615 | -175.316 |
| Ca1 | 338.489 | Ca3 | -504.900 | -166.411 |
| Ca2 | 338.767 | Ca5 | -504.871 | -166.104 |
| Ca3 | 338.502 | Ca3 | -504.900 | -166.398 |
| Ca4 | 338.482 | Ca3 | -504.900 | -166.418 |
| Ca5 | 338.767 | Ca5 | -504.871 | -166.103 |
| Ca6 | 338.516 | Ca3 | -504.900 | -166.384 |
| Ga1 | 1114.915 | Ga2 | -1470.262 | -355.347 |
| Ga2 | 1114.832 | Ga2 | -1470.262 | -355.430 |
| Ga3 | 1114.921 | Ga2 | -1470.262 | -355.341 |
| Ga4 | 1114.827 | Ga2 | -1470.262 | -355.435 |

### CaGaF5, a competing phase

Within 0.02 Å its space group is C2/c, and its cell of 14 atoms has these vectors in Å, which fix x, y and z: a₁ = (4.4465, -3.1915, -0.0013); a₂ = (4.4465, 3.1915, -0.0013); a₃ = (-3.2076, 0.0000, 6.8198). Each atom's number in VASP's tables for this cell (a supercell has its own), its site and its fractional coordinates are:

(This output is printed above, under “Field gradients and hyperfine fields at the nuclei of Ca3Cr2Ga2O3F18, polymorph F1”.)

(This table is printed above, under “Field gradients and hyperfine fields at the nuclei of Ca3Cr2Ga2O3F18, polymorph F1”.)

The ground state in r²SCAN, on a 5×5×4 mesh, where the highest filled level is at -1.3939 and the lowest empty one at 5.5717 eV. Its core levels, by atom, are:

```
       N       E                     dE             d eps       ncg     rms          rms(c)
DAV:   8    -0.126569932410E+03    0.28817E-06   -0.22984E-05  5964   0.473E-02
   1 F= -.12656993E+03 E0= -.12656993E+03  d E =-.206188E-11

the core state eigenenergies are
   1-  1s   -667.2987
   2-  1s   -667.2987
   3-  1s   -667.2987
   4-  1s   -667.2987
   5-  1s   -668.4789
   6-  1s   -668.4789
   7-  1s   -667.7715
   8-  1s   -667.7715
   9-  1s   -667.7715
  10-  1s   -667.7715
  11-  1s  -3979.9362  2s   -416.7078  2p   -337.4481
  12-  1s  -3979.9362  2s   -416.7078  2p   -337.4481
  13-  1s -10287.9679  2s  -1276.3392  2p  -1114.1329  3s   -150.0707  3p   -100.0358
  14-  1s -10287.9679  2s  -1276.3392  2p  -1114.1329  3s   -150.0707  3p   -100.0358
```

The ground state in LAK, on a 5×5×4 mesh, where the highest filled level is at -1.3843 and the lowest empty one at 5.5103 eV. Its core levels, by atom, are:

```
       N       E                     dE             d eps       ncg     rms          rms(c)
DAV:  10    -0.425477872318E+02   -0.25288E-05   -0.25610E-06  3676   0.168E-02
   1 F= -.42547787E+02 E0= -.42547787E+02  d E =-.126612E-11

the core state eigenenergies are
   1-  1s   -668.2539
   2-  1s   -668.2539
   3-  1s   -668.2539
   4-  1s   -668.2539
   5-  1s   -669.4207
   6-  1s   -669.4207
   7-  1s   -668.7189
   8-  1s   -668.7189
   9-  1s   -668.7189
  10-  1s   -668.7189
  11-  1s  -3986.6976  2s   -419.9224  2p   -340.8128
  12-  1s  -3986.6976  2s   -419.9224  2p   -340.8128
  13-  1s -10300.2091  2s  -1282.2506  2p  -1120.7751  3s   -152.8859  3p   -102.4976
  14-  1s -10300.2091  2s  -1282.2506  2p  -1120.7751  3s   -152.8859  3p   -102.4976
```

A level's depth is the highest filled level less its own energy:

| Site | Shell | Depth in r²SCAN (eV) | Depth in LAK (eV) |
| --- | --- | --- | --- |
| F1 | 1s | 665.905 | 666.870 |
| F2 | 1s | 667.085 | 668.036 |
| F3 | 1s | 666.378 | 667.335 |
| Ca1 | 2p | 336.054 | 339.428 |
| Ga1 | 2p | 1112.739 | 1119.391 |

Its holes are made in a supercell of 56 atoms, in which a hole's images lie at least 8.9 Å away. The electron leaves the cell, whose charge a uniform background cancels.

The charge's images are screened by the electrons' permittivity, which r²SCAN gives, for independent particles and at zero frequency, as:

```
  frequency dependent      REAL DIELECTRIC FUNCTION (independent particle, no local field effects) density-density
     E(ev)        X           Y           Z          XY          YZ          ZX
  --------------------------------------------------------------------------------------------------------------
    0.000000    2.056451    2.044328    2.034504    0.000000    0.000000    0.013071
```

With it, Ewald's sum for a point charge in this supercell gives 1.094 eV, which the images have taken off the hole's energy and is added back.

A hole in F1's 1s shell, on a 2×2×2 mesh. The settings with the hole are below, and then the last cycles without it and with it.

```
ENCUT = 450
LREAL = Auto
NBANDS = 193
ISMEAR = 0
SIGMA = 0.03
METAGGA = R2SCAN
ICORELEVEL = 2
CLNT = 1
CLN = 1
CLL = 0
CLZ = 1
NELECT = 368.0

       N       E                     dE             d eps       ncg     rms          rms(c)
DAV:   8    -0.467814264652E+03   -0.25396E-03   -0.96392E-03  4624   0.385E-01    0.104E-01
DAV:   9    -0.467814282541E+03   -0.17889E-04   -0.33178E-04  2904   0.763E-02
   1 F= -.46781428E+03 E0= -.46781428E+03  d E =-.503005E-27
the core state eigenenergies are
   1-  1s   -669.1549

       N       E                     dE             d eps       ncg     rms          rms(c)
DAV:  13    -0.644149159134E+03   -0.12292E-04   -0.17751E-03  4424   0.209E-01    0.531E-02
DAV:  14    -0.644149165378E+03   -0.62440E-05   -0.25379E-04  2712   0.751E-02
   1 F= -.64414917E+03 E0= -.64414917E+03  d E =-.657177E-36
```

VASP's list of core levels for the supercell without the hole has it at -669.1549 eV. So the hole adds (-644.149) − (-467.814) + (-669.155) + 1.094 = -844.396 eV to the level's depth.

A hole in F2's 1s shell, on a 2×2×2 mesh. The settings with the hole are below, and then the last cycles without it and with it.

```
ENCUT = 450
LREAL = Auto
NBANDS = 193
ISMEAR = 0
SIGMA = 0.03
METAGGA = R2SCAN
ICORELEVEL = 2
CLNT = 1
CLN = 1
CLL = 0
CLZ = 1
NELECT = 368.0

       N       E                     dE             d eps       ncg     rms          rms(c)
DAV:   8    -0.467816870476E+03   -0.23129E-03   -0.93207E-03  3472   0.366E-01    0.112E-01
DAV:   9    -0.467816906183E+03   -0.35706E-04   -0.35322E-04  2328   0.699E-02
   1 F= -.46781691E+03 E0= -.46781691E+03  d E =-.560756E-26
the core state eigenenergies are
   1-  1s   -670.3517

       N       E                     dE             d eps       ncg     rms          rms(c)
DAV:  14    -0.643041641201E+03   -0.10540E-04   -0.58826E-04  2872   0.976E-02    0.513E-02
DAV:  15    -0.643041600587E+03    0.40614E-04   -0.84792E-05  1328   0.476E-02
   1 F= -.64304160E+03 E0= -.64304160E+03  d E =-.102129E-16
```

VASP's list of core levels for the supercell without the hole has it at -670.3517 eV. So the hole adds (-643.042) − (-467.817) + (-670.352) + 1.094 = -844.482 eV to the level's depth.

A hole in F3's 1s shell, on a 2×2×2 mesh. The settings with the hole are below, and then the last cycles without it and with it.

```
ENCUT = 450
LREAL = Auto
NBANDS = 193
ISMEAR = 0
SIGMA = 0.03
METAGGA = R2SCAN
ICORELEVEL = 2
CLNT = 1
CLN = 1
CLL = 0
CLZ = 1
NELECT = 368.0

       N       E                     dE             d eps       ncg     rms          rms(c)
DAV:   8    -0.467817656144E+03   -0.20654E-03   -0.81835E-03  4904   0.382E-01    0.129E-01
DAV:   9    -0.467817647438E+03    0.87062E-05   -0.44350E-04  3088   0.102E-01
   1 F= -.46781765E+03 E0= -.46781765E+03  d E =-.458340E-28
the core state eigenenergies are
   1-  1s   -669.6335

       N       E                     dE             d eps       ncg     rms          rms(c)
DAV:  15    -0.643710944125E+03    0.65231E-04   -0.15542E-04  2352   0.678E-02    0.357E-02
DAV:  16    -0.643710935444E+03    0.86815E-05   -0.27746E-04  2816   0.676E-02
   1 F= -.64371094E+03 E0= -.64371094E+03  d E =-.245587E-12
```

VASP's list of core levels for the supercell without the hole has it at -669.6335 eV. So the hole adds (-643.711) − (-467.818) + (-669.634) + 1.094 = -844.433 eV to the level's depth.

A hole in Ca1's 2p shell, on a 2×2×2 mesh. The settings with the hole are below, and then the last cycles without it and with it.

```
ENCUT = 450
LREAL = Auto
NBANDS = 194
ISMEAR = 0
SIGMA = 0.03
NELECT = 370.0
METAGGA = R2SCAN
ICORELEVEL = 2
CLNT = 2
CLN = 2
CLL = 1
CLZ = 1

       N       E                     dE             d eps       ncg     rms          rms(c)
DAV:   9    -0.472819491196E+03    0.26429E-04   -0.65722E-04  2800   0.990E-02    0.137E-02
DAV:  10    -0.472819499806E+03   -0.86099E-05   -0.30551E-05  1344   0.290E-02
   1 F= -.47281950E+03 E0= -.47281950E+03  d E =-.125779E-34
the core state eigenenergies are
  41-  1s  -3981.3416  2s   -418.1340  2p   -338.8722

       N       E                     dE             d eps       ncg     rms          rms(c)
DAV:  18    -0.639684326607E+03    0.11904E-03   -0.27429E-04  2280   0.923E-02    0.156E-01
DAV:  19    -0.639684288553E+03    0.38055E-04   -0.36571E-04  2504   0.852E-02
   1 F= -.63968429E+03 E0= -.63968429E+03  d E =-.135591E-38
```

VASP's list of core levels for the supercell without the hole has it at -338.8722 eV. So the hole adds (-639.684) − (-472.819) + (-338.872) + 1.094 = -504.643 eV to the level's depth.

A hole in Ga1's 2p shell, on a 2×2×2 mesh. The settings with the hole are below, and then the last cycles without it and with it.

```
ENCUT = 450
LREAL = Auto
NBANDS = 198
ISMEAR = 0
SIGMA = 0.03
NELECT = 378.0
METAGGA = R2SCAN
ICORELEVEL = 2
CLNT = 3
CLN = 2
CLL = 1
CLZ = 1

       N       E                     dE             d eps       ncg     rms          rms(c)
DAV:   8    -0.467646163934E+03   -0.23692E-03   -0.27081E-03  4696   0.178E-01    0.784E-02
DAV:   9    -0.467646164272E+03   -0.33832E-06   -0.65065E-05  1952   0.371E-02
   1 F= -.46764616E+03 E0= -.46764616E+03  d E =-.655025E-25
the core state eigenenergies are
  49-  1s -10289.4540  2s  -1277.8271  2p  -1115.6205  3s   -151.5629  3p   -101.5283

       N       E                     dE             d eps       ncg     rms          rms(c)
DAV:  12    -0.823175610000E+03   -0.59929E-04   -0.80412E-04  4184   0.118E-01    0.585E-02
DAV:  13    -0.823175639767E+03   -0.29767E-04   -0.53060E-04  3992   0.107E-01
   1 F= -.82317564E+03 E0= -.82317564E+03  d E =-.166275E-24
```

VASP's list of core levels for the supercell without the hole has it at -1115.6205 eV. So the hole adds (-823.176) − (-467.646) + (-1115.620) + 1.094 = -1470.056 eV to the level's depth.

| Site | Depth (eV) | Hole taken from | What it adds (eV) | Sum (eV) |
| --- | --- | --- | --- | --- |
| F1 | 665.905 | F1 | -844.396 | -178.491 |
| F2 | 667.085 | F2 | -844.482 | -177.397 |
| F3 | 666.378 | F3 | -844.433 | -178.055 |
| Ca1 | 336.054 | Ca1 | -504.643 | -168.589 |
| Ga1 | 1112.739 | Ga1 | -1470.056 | -357.317 |

### CrF3, a competing phase

Within 0.02 Å its space group is R-3c, and its cell of 8 atoms has these vectors in Å, which fix x, y and z: a₁ = (-4.8397, 0.0000, 0.0000); a₂ = (2.4199, -4.1913, 0.0000); a₃ = (2.4199, 1.3971, 4.4258). Each atom's number in VASP's tables for this cell (a supercell has its own), its site and its fractional coordinates are:

```
  1 F1    0.14075 0.25000 0.75000
  2 F1    0.14075 0.39075 0.25000
  3 F1    0.85925 0.60925 0.75000
  4 F1    0.85925 0.75000 0.25000
  5 F1    0.50000 0.10925 0.25000
  6 F1    0.50000 0.89075 0.75000
  7 Cr1   0.00000 0.50000 0.50000
  8 Cr1   0.00000 0.00000 0.00000
```

| Site | Atoms in the cell | Neighbours (within 1.2 times either atom's nearest, as they are or scaled by covalent radii, with no atom but hydrogen between; a cation among anions lists only those) |
| --- | --- | --- |
| F1 | 6 | 2 Cr at 1.91 Å |
| Cr1 | 2 | 6 F at 1.91 Å |

The ground state in r²SCAN+U, on a 7×6×5 mesh, where the highest filled level is at 1.1988 and the lowest empty one at 4.9854 eV. Its core levels, by atom, are:

```
       N       E                     dE             d eps       ncg     rms          rms(c)
DAV:  19    -0.752344540721E+02    0.42629E-06   -0.10006E-06 13540   0.252E-02
   1 F= -.75234454E+02 E0= -.75234454E+02  d E =-.324559E-76  mag=     6.0000

the core state eigenenergies are
   1-  1s   -667.0279
   2-  1s   -667.0279
   3-  1s   -667.0279
   4-  1s   -667.0279
   5-  1s   -667.0279
   6-  1s   -667.0279
   7-  1s  -5926.0352  2s   -678.9872  2p   -573.2570
   8-  1s  -5926.0352  2s   -678.9872  2p   -573.2570
```

The ground state in LAK+U, on a 7×6×5 mesh, where the highest filled level is at 1.0555 and the lowest empty one at 5.3427 eV. Its core levels, by atom, are:

```
       N       E                     dE             d eps       ncg     rms          rms(c)
DAV:  20    -0.374687738722E+02   -0.15560E-05   -0.22986E-06 13520   0.273E-02
   1 F= -.37468774E+02 E0= -.37468774E+02  d E =-.391953E-84  mag=     6.0000

the core state eigenenergies are
   1-  1s   -667.8823
   2-  1s   -667.8823
   3-  1s   -667.8823
   4-  1s   -667.8823
   5-  1s   -667.8823
   6-  1s   -667.8823
   7-  1s  -5935.1962  2s   -683.2513  2p   -577.9864
   8-  1s  -5935.1962  2s   -683.2513  2p   -577.9864
```

A level's depth is the highest filled level less its own energy:

| Site | Shell | Depth in r²SCAN (eV) | Depth in LAK (eV) |
| --- | --- | --- | --- |
| F1 | 1s | 668.227 | 668.938 |
| Cr1 | 2p | 574.456 | 579.042 |

Its holes are made in a supercell of 48 atoms, in which a hole's images lie at least 8.6 Å away. The electron leaves the cell, whose charge a uniform background cancels.

The charge's images are screened by the electrons' permittivity, which r²SCAN gives, for independent particles and at zero frequency, as:

```
  frequency dependent      REAL DIELECTRIC FUNCTION (independent particle, no local field effects) density-density
     E(ev)        X           Y           Z          XY          YZ          ZX
  --------------------------------------------------------------------------------------------------------------
    0.000000    2.731168    2.731168    2.787308    0.000000   -0.000000    0.000000
```

With it, Ewald's sum for a point charge in this supercell gives 0.925 eV, which the images have taken off the hole's energy and is added back.

A hole in F1's 1s shell, on a 2×3×2 mesh, with a net moment of 36 μB before it. The net moment is held, since making a hole flips no spin. The settings with the hole are below, and then the last cycles without it and with it.

```
ENCUT = 450
LREAL = Auto
NBANDS = 236
ISMEAR = 0
SIGMA = 0.03
ISPIN = 2
LDAU = True
LDAUL = -1 -1 2
LDAUU = 0.0 0.0 2.2
METAGGA = R2SCAN
ICORELEVEL = 2
CLNT = 1
CLN = 1
CLL = 0
CLZ = 1
NELECT = 420.0
NUPDOWN = 36

       N       E                     dE             d eps       ncg     rms          rms(c)
DAV:  20    -0.450994102089E+03   -0.83508E-04   -0.56522E-04  6560   0.139E-01    0.220E-02
DAV:  21    -0.450994122028E+03   -0.19938E-04   -0.32257E-04  5904   0.101E-01
   1 F= -.45099412E+03 E0= -.45099412E+03  d E =-.415101E-50  mag=    36.0000
the core state eigenenergies are
   1-  1s   -667.9248

       N       E                     dE             d eps       ncg     rms          rms(c)
DAV:  12    -0.628942488416E+03    0.16627E-03   -0.91267E-04  8032   0.170E-01    0.254E-02
DAV:  13    -0.628942523793E+03   -0.35377E-04   -0.24433E-04  6144   0.111E-01
   1 F= -.62894252E+03 E0= -.62894252E+03  d E =-.196895E-17  mag=    36.0000
```

VASP's list of core levels for the supercell without the hole has it at -667.9248 eV. So the hole adds (-628.943) − (-450.994) + (-667.925) + 0.925 = -844.948 eV to the level's depth.

A hole in Cr1's 2p shell, on a 2×3×2 mesh, with a net moment of 36 μB before it. The atom's own moment goes from 2.44 to 3.26 μB. The net moment is held, since making a hole flips no spin. The hole pulls an empty level down to the valence top or below it, and the gap, which is negative if an empty level of one spin lies under a filled one of the other, goes from 3.77 to 0.20 eV. Electrons flow into that level, and the charge may spread. The settings with the hole are below, and then the last cycles without it and with it.

```
ENCUT = 450
LREAL = Auto
NBANDS = 236
ISMEAR = 0
SIGMA = 0.1
ISPIN = 2
LDAU = True
LDAUL = -1 2 2
LDAUU = 0.0 2.2 2.2
METAGGA = R2SCAN
ICORELEVEL = 2
CLNT = 2
CLN = 2
CLL = 1
CLZ = 1
NELECT = 420.0
NUPDOWN = 36

       N       E                     dE             d eps       ncg     rms          rms(c)
DAV:  20    -0.451027204211E+03   -0.51965E-04   -0.38499E-04  6688   0.132E-01    0.203E-02
DAV:  21    -0.451027202605E+03    0.16059E-05   -0.14401E-04  5616   0.747E-02
   1 F= -.45102720E+03 E0= -.45102720E+03  d E =-.114289E-14  mag=    36.0000
the core state eigenenergies are
  37-  1s  -5926.6125  2s   -679.5866  2p   -573.8532

       N       E                     dE             d eps       ncg     rms          rms(c)
DAV:  20    -0.787035996697E+03   -0.81594E-04   -0.50139E-04  8296   0.132E-01    0.748E-02
DAV:  21    -0.787036023610E+03   -0.26913E-04   -0.18923E-04  6632   0.112E-01
   1 F= -.78703602E+03 E0= -.78702875E+03  d E =-.145470E-01  mag=    36.0000
```

VASP's list of core levels for the supercell without the hole has it at -573.8532 eV. So the hole adds (-787.029) − (-451.027) + (-573.853) + 0.925 = -908.930 eV to the level's depth.

| Site | Depth (eV) | Hole taken from | What it adds (eV) | Sum (eV) |
| --- | --- | --- | --- | --- |
| F1 | 668.227 | F1 | -844.948 | -176.721 |
| Cr1 | 574.456 | Cr1 | -908.930 | -334.474 |

### CaF2, a competing phase

Within 0.02 Å its space group is Fm-3m, and its cell of 3 atoms has these vectors in Å, which fix x, y and z: a₁ = (0.0000, 2.7067, 2.7067); a₂ = (2.7067, 0.0000, 2.7067); a₃ = (2.7067, 2.7067, 0.0000). Each atom's number in VASP's tables for this cell (a supercell has its own), its site and its fractional coordinates are:

```
  1 F1    0.25000 0.25000 0.25000
  2 F1    0.75000 0.75000 0.75000
  3 Ca1   0.50000 0.50000 0.50000
```

| Site | Atoms in the cell | Neighbours (within 1.2 times either atom's nearest, as they are or scaled by covalent radii, with no atom but hydrogen between; a cation among anions lists only those) |
| --- | --- | --- |
| F1 | 2 | 4 Ca at 2.34 Å; 6 F at 2.71 Å |
| Ca1 | 1 | 8 F at 2.34 Å |

The ground state in r²SCAN, on a 7×7×7 mesh, where the highest filled level is at 0.6171 and the lowest empty one at 8.7607 eV. Its core levels, by atom, are:

```
       N       E                     dE             d eps       ncg     rms          rms(c)
DAV:   7    -0.309325982784E+02    0.85060E-07   -0.14549E-07  1360   0.310E-03
   1 F= -.30932598E+02 E0= -.30932598E+02  d E =-.375743E-23

the core state eigenenergies are
   1-  1s   -665.1922
   2-  1s   -665.1922
   3-  1s  -3977.7750  2s   -414.5385  2p   -335.2797
```

The ground state in LAK, on a 7×7×7 mesh, where the highest filled level is at 0.6337 and the lowest empty one at 8.5526 eV. Its core levels, by atom, are:

```
       N       E                     dE             d eps       ncg     rms          rms(c)
DAV:   8    -0.185772061566E+02   -0.57066E-06   -0.70661E-07  1696   0.794E-03
   1 F= -.18577206E+02 E0= -.18577206E+02  d E =-.113871E-24

the core state eigenenergies are
   1-  1s   -666.1345
   2-  1s   -666.1345
   3-  1s  -3984.5610  2s   -417.7792  2p   -338.6701
```

A level's depth is the highest filled level less its own energy:

| Site | Shell | Depth in r²SCAN (eV) | Depth in LAK (eV) |
| --- | --- | --- | --- |
| F1 | 1s | 665.809 | 666.768 |
| Ca1 | 2p | 335.897 | 339.304 |

Its holes are made in a supercell of 39 atoms, in which a hole's images lie at least 8.6 Å away. The electron leaves the cell, whose charge a uniform background cancels.

The charge's images are screened by the electrons' permittivity, which r²SCAN gives, for independent particles and at zero frequency, as:

```
  frequency dependent      REAL DIELECTRIC FUNCTION (independent particle, no local field effects) density-density
     E(ev)        X           Y           Z          XY          YZ          ZX
  --------------------------------------------------------------------------------------------------------------
    0.000000    2.252370    2.252370    2.252370    0.000000    0.000000   -0.000000
```

With it, Ewald's sum for a point charge in this supercell gives 1.150 eV, which the images have taken off the hole's energy and is added back.

A hole in F1's 1s shell, on a 3×3×3 mesh. The settings with the hole are below, and then the last cycles without it and with it.

```
ENCUT = 450
LREAL = Auto
NBANDS = 151
ISMEAR = 0
SIGMA = 0.03
METAGGA = R2SCAN
ICORELEVEL = 2
CLNT = 1
CLN = 1
CLL = 0
CLZ = 1
NELECT = 286.0

       N       E                     dE             d eps       ncg     rms          rms(c)
DAV:   7    -0.337500401888E+03   -0.99244E-04   -0.39243E-04  2352   0.868E-02    0.299E-02
DAV:   8    -0.337500373796E+03    0.28092E-04   -0.29919E-05  1104   0.461E-02
   1 F= -.33750037E+03 E0= -.33750037E+03  d E =-.609543E-18
the core state eigenenergies are
   1-  1s   -667.2749

       N       E                     dE             d eps       ncg     rms          rms(c)
DAV:  14    -0.515880388113E+03   -0.41453E-04   -0.39534E-04  2136   0.802E-02    0.346E-02
DAV:  15    -0.515880383583E+03    0.45295E-05   -0.20392E-05  1080   0.346E-02
   1 F= -.51588038E+03 E0= -.51588038E+03  d E =-.262795E-35
```

VASP's list of core levels for the supercell without the hole has it at -667.2749 eV. So the hole adds (-515.880) − (-337.500) + (-667.275) + 1.150 = -844.505 eV to the level's depth.

A hole in Ca1's 2p shell, on a 3×3×3 mesh. The settings with the hole are below, and then the last cycles without it and with it.

```
ENCUT = 450
LREAL = Auto
NBANDS = 152
ISMEAR = 0
SIGMA = 0.03
NELECT = 288.0
METAGGA = R2SCAN
ICORELEVEL = 2
CLNT = 2
CLN = 2
CLL = 1
CLZ = 1

       N       E                     dE             d eps       ncg     rms          rms(c)
DAV:   6    -0.342500956763E+03   -0.44628E-04   -0.18604E-04  1528   0.958E-02    0.371E-02
DAV:   7    -0.342500935772E+03    0.20991E-04   -0.37527E-04  2216   0.107E-01
   1 F= -.34250094E+03 E0= -.34250094E+03  d E =-.222256E-23
the core state eigenenergies are
  27-  1s  -3979.4478  2s   -416.2324  2p   -336.9713

       N       E                     dE             d eps       ncg     rms          rms(c)
DAV:  19    -0.511548544950E+03    0.49005E-04   -0.77365E-04  2336   0.114E-01    0.118E-01
DAV:  20    -0.511548564566E+03   -0.19616E-04   -0.22075E-04  1768   0.776E-02
   1 F= -.51154856E+03 E0= -.51154856E+03  d E =-.219454E-14
```

VASP's list of core levels for the supercell without the hole has it at -336.9713 eV. So the hole adds (-511.549) − (-342.501) + (-336.971) + 1.150 = -504.869 eV to the level's depth.

| Site | Depth (eV) | Hole taken from | What it adds (eV) | Sum (eV) |
| --- | --- | --- | --- | --- |
| F1 | 665.809 | F1 | -844.505 | -178.696 |
| Ca1 | 335.897 | Ca1 | -504.869 | -168.972 |

### O2, a competing phase

Within 0.02 Å its space group is P212121, and its cell of 8 atoms has these vectors in Å, which fix x, y and z: a₁ = (0.0000, -3.2788, 0.0000); a₂ = (-3.9397, 0.0000, -0.0007); a₃ = (0.0060, 0.0000, -10.2929). Each atom's number in VASP's tables for this cell (a supercell has its own), its site and its fractional coordinates are:

```
  1 O1    0.99835 0.52024 0.66505
  2 O1    0.99522 0.97931 0.16520
  3 O2    0.50050 0.24768 0.91378
  4 O2    0.49228 0.25236 0.41368
  5 O2    0.00050 0.75232 0.08622
  6 O2    0.99228 0.74764 0.58632
  7 O1    0.49835 0.47976 0.33495
  8 O1    0.49522 0.02069 0.83480
```

| Site | Atoms in the cell | Neighbours (within 1.2 times either atom's nearest, as they are or scaled by covalent radii, with no atom but hydrogen between; a cation among anions lists only those) |
| --- | --- | --- |
| O1 | 4 | 1 O at 1.21 Å |
| O2 | 4 | 1 O at 1.21 Å |

The ground state in r²SCAN, on a 7×6×3 mesh, where the highest filled level is at -2.1499 and the lowest empty one at 0.0176 eV. Its core levels, by atom, are:

```
       N       E                     dE             d eps       ncg     rms          rms(c)
DAV:  18    -0.482738252976E+02    0.46137E-06   -0.21970E-07  5048   0.656E-03
   1 F= -.48273825E+02 E0= -.48273825E+02  d E =-.566355E-12  mag=     8.0000

the core state eigenenergies are
   1-  1s   -522.8551
   2-  1s   -522.8554
   3-  1s   -522.8661
   4-  1s   -522.8649
   5-  1s   -522.8661
   6-  1s   -522.8649
   7-  1s   -522.8551
   8-  1s   -522.8554
```

The ground state in LAK, on a 7×6×3 mesh, where the highest filled level is at -2.2251 and the lowest empty one at 0.0159 eV. Its core levels, by atom, are:

```
       N       E                     dE             d eps       ncg     rms          rms(c)
DAV:  23    -0.385589539387E+02    0.10451E-05   -0.15931E-08  3764   0.135E-03
   1 F= -.38558954E+02 E0= -.38558954E+02  d E =-.445547E-35  mag=     8.0000

the core state eigenenergies are
   1-  1s   -523.6734
   2-  1s   -523.6733
   3-  1s   -523.6864
   4-  1s   -523.6823
   5-  1s   -523.6864
   6-  1s   -523.6823
   7-  1s   -523.6734
   8-  1s   -523.6733
```

A level's depth is the highest filled level less its own energy:

| Site | Shell | Depth in r²SCAN (eV) | Depth in LAK (eV) |
| --- | --- | --- | --- |
| O1 | 1s | 520.705 | 521.448 |
| O2 | 1s | 520.716 | 521.459 |

Its holes are made in a supercell of 48 atoms, in which a hole's images lie at least 8.5 Å away. The electron leaves the cell, whose charge a uniform background cancels.

The charge's images are screened by the electrons' permittivity, which r²SCAN gives, for independent particles and at zero frequency, as:

```
  frequency dependent      REAL DIELECTRIC FUNCTION (independent particle, no local field effects) density-density
     E(ev)        X           Y           Z
  ------------------------------------------------
    0.000000    2.208086    1.570161    2.100645
```

Only the diagonal is shown and used.

With it, Ewald's sum for a point charge in this supercell gives 1.129 eV, which the images have taken off the hole's energy and is added back.

A hole in O2's 1s shell, on a 3×2×2 mesh, with a net moment of 48 μB before it. The atom's own moment goes from 0.58 to 0.32 μB. The net moment is held, since making a hole flips no spin. The hole pulls an empty level down to the valence top or below it, and the gap, which is negative if an empty level of one spin lies under a filled one of the other, goes from 2.17 to -3.97 eV. Electrons flow into that level, and the charge may spread. The settings with the hole are below, and then the last cycles without it and with it.

```
ENCUT = 450
LREAL = Auto
NBANDS = 176
ISMEAR = 0
SIGMA = 0.1
ISPIN = 2
METAGGA = R2SCAN
ICORELEVEL = 2
CLNT = 1
CLN = 1
CLL = 0
CLZ = 1
NELECT = 288.0
NUPDOWN = 48

       N       E                     dE             d eps       ncg     rms          rms(c)
DAV:  16    -0.285322130057E+03    0.93490E-04   -0.76980E-05  3552   0.261E-02    0.136E-02
DAV:  17    -0.285322112925E+03    0.17132E-04   -0.86559E-06  3291   0.140E-02
   1 F= -.28532211E+03 E0= -.28532211E+03  d E =-.106212E-11  mag=    48.0000
the core state eigenenergies are
   1-  1s   -523.6935

       N       E                     dE             d eps       ncg     rms          rms(c)
DAV:  34    -0.405000638992E+03   -0.54761E-04   -0.38537E-05  3837   0.189E-02    0.196E-02
DAV:  35    -0.405000663945E+03   -0.24953E-04   -0.62274E-06  3300   0.866E-03
   1 F= -.40500066E+03 E0= -.40498119E+03  d E =-.389396E-01  mag=    48.0000
```

VASP's list of core levels for the supercell without the hole has it at -523.6935 eV. So the hole adds (-404.981) − (-285.322) + (-523.693) + 1.129 = -642.224 eV to the level's depth.

| Site | Depth (eV) | Hole taken from | What it adds (eV) | Sum (eV) |
| --- | --- | --- | --- | --- |
| O1 | 520.705 | O2 | -642.224 | -121.518 |
| O2 | 520.716 | O2 | -642.224 | -121.508 |

### Shifts

The mean of F's sums in CaGaF5, weighted by atoms, is -178.098 eV. So F1's line lies at -176.414 − (-178.098) = +1.68 eV from it. The column without the hole is the same difference of the depths alone, and the error bar is how much that changes in LAK.

| Element | Reference | Mean of its sums (eV) |
| --- | --- | --- |
| F | CaGaF5 | -178.098 |
| Ca | CaGaF5 | -168.589 |
| Ga | CaGaF5 | -357.317 |

| Line | Phase | Site | Atoms | Reference | Shift (eV) | That shell's level, without the hole (eV) | Own hole |
| --- | --- | --- | --- | --- | --- | --- | --- |
| F 1s | F1-1 | F1 | 1 | CaGaF5 | +1.68 ± 0.04 | +1.87 | no |
| F 1s | F1-1 | F2 | 1 | CaGaF5 | +2.02 ± 0.03 | +2.21 | no |
| F 1s | F1-1 | F3 | 1 | CaGaF5 | +2.85 ± 0.06 | +3.04 | no |
| F 1s | F1-1 | F4 | 1 | CaGaF5 | +2.29 ± 0.04 | +2.48 | no |
| F 1s | F1-1 | F5 | 1 | CaGaF5 | +1.52 ± 0.04 | +1.80 | no |
| F 1s | F1-1 | F6 | 1 | CaGaF5 | +2.45 ± 0.07 | +2.72 | no |
| F 1s | F1-1 | F7 | 1 | CaGaF5 | +1.95 ± 0.08 | +2.13 | no |
| F 1s | F1-1 | F8 | 1 | CaGaF5 | +2.11 ± 0.02 | +2.30 | no |
| F 1s | F1-1 | F9 | 1 | CaGaF5 | +2.40 ± 0.07 | +2.67 | no |
| F 1s | F1-1 | F10 | 1 | CaGaF5 | +2.18 ± 0.05 | +2.37 | no |
| F 1s | F1-1 | F11 | 1 | CaGaF5 | +1.62 ± 0.05 | +1.81 | no |
| F 1s | F1-1 | F12 | 1 | CaGaF5 | +2.32 ± 0.05 | +2.51 | no |
| F 1s | F1-1 | F13 | 1 | CaGaF5 | +2.52 ± 0.05 | +2.71 | no |
| F 1s | F1-1 | F14 | 1 | CaGaF5 | +1.22 ± 0.06 | +1.50 | yes |
| F 1s | F1-1 | F15 | 1 | CaGaF5 | +1.24 ± 0.05 | +1.52 | no |
| F 1s | F1-1 | F16 | 1 | CaGaF5 | +2.13 ± 0.05 | +2.32 | no |
| F 1s | F1-1 | F17 | 1 | CaGaF5 | +1.69 ± 0.04 | +1.87 | no |
| F 1s | F1-1 | F18 | 1 | CaGaF5 | +2.79 ± 0.05 | +2.97 | no |
| F 1s | F1-1 | F19 | 1 | CaGaF5 | +1.68 ± 0.04 | +1.87 | no |
| F 1s | F1-1 | F20 | 1 | CaGaF5 | +2.01 ± 0.03 | +2.20 | no |
| F 1s | F1-1 | F21 | 1 | CaGaF5 | +2.85 ± 0.06 | +3.04 | no |
| F 1s | F1-1 | F22 | 1 | CaGaF5 | +2.31 ± 0.04 | +2.49 | no |
| F 1s | F1-1 | F23 | 1 | CaGaF5 | +1.53 ± 0.04 | +1.81 | no |
| F 1s | F1-1 | F24 | 1 | CaGaF5 | +2.45 ± 0.07 | +2.72 | no |
| F 1s | F1-1 | F25 | 1 | CaGaF5 | +1.94 ± 0.08 | +2.13 | no |
| F 1s | F1-1 | F26 | 1 | CaGaF5 | +2.11 ± 0.02 | +2.30 | yes |
| F 1s | F1-1 | F27 | 1 | CaGaF5 | +2.40 ± 0.07 | +2.67 | no |
| F 1s | F1-1 | F28 | 1 | CaGaF5 | +2.17 ± 0.04 | +2.36 | no |
| F 1s | F1-1 | F29 | 1 | CaGaF5 | +1.63 ± 0.05 | +1.81 | no |
| F 1s | F1-1 | F30 | 1 | CaGaF5 | +2.33 ± 0.05 | +2.52 | no |
| F 1s | F1-1 | F31 | 1 | CaGaF5 | +2.53 ± 0.06 | +2.72 | no |
| F 1s | F1-1 | F32 | 1 | CaGaF5 | +1.23 ± 0.06 | +1.50 | no |
| F 1s | F1-1 | F33 | 1 | CaGaF5 | +1.24 ± 0.05 | +1.52 | no |
| F 1s | F1-1 | F34 | 1 | CaGaF5 | +2.14 ± 0.05 | +2.32 | no |
| F 1s | F1-1 | F35 | 1 | CaGaF5 | +1.68 ± 0.04 | +1.87 | no |
| F 1s | F1-1 | F36 | 1 | CaGaF5 | +2.78 ± 0.05 | +2.97 | no |
| F 1s | CaGaF5 | F1 | 4 | CaGaF5 | -0.39 ± 0.01 | -0.43 | yes |
| F 1s | CaGaF5 | F2 | 2 | CaGaF5 | +0.70 ± 0.01 | +0.76 | yes |
| F 1s | CaGaF5 | F3 | 4 | CaGaF5 | +0.04 ± <0.01 | +0.05 | yes |
| F 1s | CrF3 | F1 | 6 | CaGaF5 | +1.38 ± 0.25 | +1.90 | yes |
| F 1s | CaF2 | F1 | 2 | CaGaF5 | -0.60 ± <0.01 | -0.52 | yes |
| Ca 2p | F1-1 | Ca1 | 1 | CaGaF5 | +2.18 ± <0.01 | +2.43 | no |
| Ca 2p | F1-1 | Ca2 | 1 | CaGaF5 | +2.49 ± 0.02 | +2.71 | no |
| Ca 2p | F1-1 | Ca3 | 1 | CaGaF5 | +2.19 ± 0.02 | +2.45 | yes |
| Ca 2p | F1-1 | Ca4 | 1 | CaGaF5 | +2.17 ± <0.01 | +2.43 | no |
| Ca 2p | F1-1 | Ca5 | 1 | CaGaF5 | +2.49 ± 0.01 | +2.71 | yes |
| Ca 2p | F1-1 | Ca6 | 1 | CaGaF5 | +2.20 ± 0.03 | +2.46 | no |
| Ca 2p | CaF2 | Ca1 | 1 | CaGaF5 | -0.38 ± 0.03 | -0.16 | yes |
| Ga 2p | F1-1 | Ga1 | 1 | CaGaF5 | +1.97 ± 0.02 | +2.18 | no |
| Ga 2p | F1-1 | Ga2 | 1 | CaGaF5 | +1.89 ± 0.02 | +2.09 | yes |
| Ga 2p | F1-1 | Ga3 | 1 | CaGaF5 | +1.98 ± 0.03 | +2.18 | no |
| Ga 2p | F1-1 | Ga4 | 1 | CaGaF5 | +1.88 ± 0.02 | +2.09 | no |

The spacing of two elements' lines needs no valence top, and no correction for images while both holes stay compact, so its change from a competing phase is the surer mark. Its error bar is how much the same change, taken from the depths alone, differs in LAK.

| Lines | Phase | Competing phase | Difference of the mean sums (eV) | The same in the competing phase (eV) | Change (eV) |
| --- | --- | --- | --- | --- | --- |
| Ca 2p − F 1s | F1-1 | CaGaF5 | 9.740 | 9.509 | +0.23 ± 0.04 |
| Ca 2p − F 1s | F1-1 | CaF2 | 9.740 | 9.723 | +0.02 ± <0.01 |
| Ga 2p − F 1s | F1-1 | CaGaF5 | -179.345 | -179.219 | -0.13 ± 0.03 |
| Ga 2p − Ca 2p | F1-1 | CaGaF5 | -189.085 | -188.728 | -0.36 ± 0.01 |

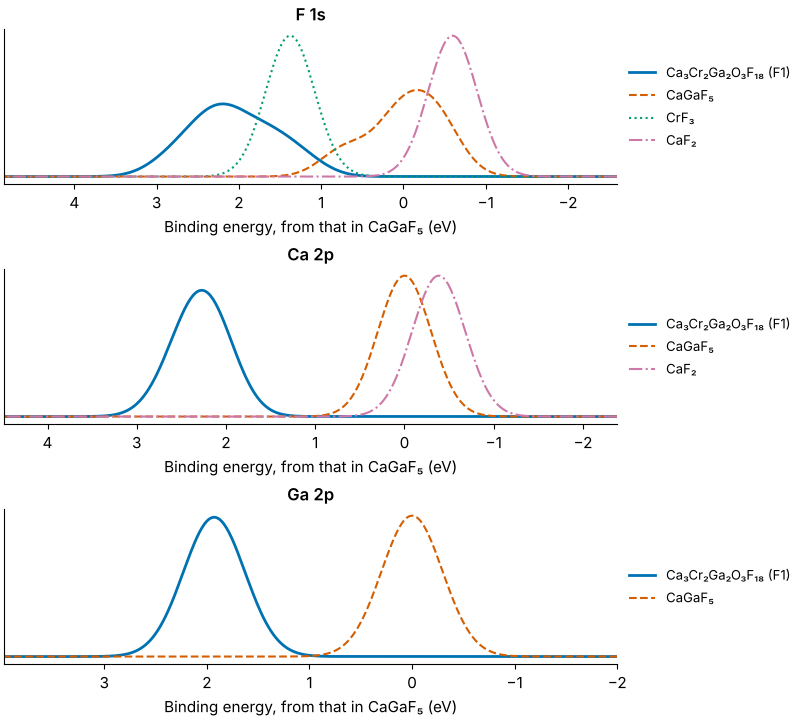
The core-level photoemission lines of Ca3Cr2Ga2O3F18 (F1) and of its competing phases, with a core hole, in r²SCAN+U. Each crystal's energies are counted from its own valence top, or Fermi level if it has no gap, so unless both are metals, an offset between two crystals' lines includes the difference between those zeros. Each panel's zero is the mean line of the phase that its axis names. Lines are drawn 0.7 eV wide, without spin–orbit partners or satellites.

### Wall times

Each is the whole time from the start to the converged result. Like runs can differ several times over from one machine to another.

```
VASP, r²SCAN+U, core levels, Ca3Cr2Ga2O3F18 (F1-1), 56 atoms, 500 eV, 4×3×2 k-points: 42.0 min on 16 virtual CPU cores (AMD EPYC)
VASP, LAK+U, core levels, Ca3Cr2Ga2O3F18 (F1-1), 56 atoms, 500 eV, 4×3×2 k-points: 43.5 min on 16 virtual CPU cores (AMD EPYC)
VASP, r²SCAN+U, permittivity, Ca3Cr2Ga2O3F18 (F1-1), 56 atoms, 450 eV, 5×4×3 k-points: 112.6 min on 30 virtual CPU cores (Intel(R) Xeon(R) Processor)
VASP, r²SCAN+U, ground state, a hole in F14's 1s and its K edge, Ca3Cr2Ga2O3F18 (F1-1), 112 atoms, 450 eV, 2×2×2 k-points, then 1260 bands on 3×2×2: 61.3 min on 60 virtual CPU cores (Intel(R) Xeon(R) Processor)
VASP, r²SCAN+U, ground state, a hole in F26's 1s and its K edge, Ca3Cr2Ga2O3F18 (F1-1), 112 atoms, 450 eV, 2×2×2 k-points, then 1260 bands on 3×2×2: 60.4 min on 60 virtual CPU cores (Intel(R) Xeon(R) Processor)
VASP, r²SCAN+U, ground state and a hole in Ca3's 2p, Ca3Cr2Ga2O3F18 (F1-1), 112 atoms, 450 eV, 2×2×2 k-points: 153.3 min on 16 virtual CPU cores (AMD EPYC)
VASP, r²SCAN+U, ground state and a hole in Ca5's 2p, Ca3Cr2Ga2O3F18 (F1-1), 112 atoms, 450 eV, 2×2×2 k-points: 99.8 min on 16 virtual CPU cores (AMD EPYC)
VASP, r²SCAN+U, ground state and a hole in Ga2's 2p, Ca3Cr2Ga2O3F18 (F1-1), 112 atoms, 450 eV, 2×2×2 k-points: 217.2 min on 16 virtual CPU cores (AMD EPYC)
VASP, r²SCAN, core levels, CaGaF5, 14 atoms, 500 eV, 5×5×4 k-points: 1.4 min on 16 virtual CPU cores (AMD EPYC)
VASP, LAK, core levels, CaGaF5, 14 atoms, 500 eV, 5×5×4 k-points: 2.0 min on 16 virtual CPU cores (Intel(R) Xeon(R) Processor @ 2.80GHz)
VASP, r²SCAN, permittivity, CaGaF5, 14 atoms, 450 eV, 4×4×3 k-points: 1.2 min on 16 virtual CPU cores (AMD EPYC)
VASP, r²SCAN, ground state, a hole in F1's 1s and its K edge, CaGaF5, 56 atoms, 450 eV, 2×2×2 k-points, then 624 bands on 3×3×3: 17.1 min on 16 virtual CPU cores (AMD EPYC)
VASP, r²SCAN, ground state, a hole in F2's 1s and its K edge, CaGaF5, 56 atoms, 450 eV, 2×2×2 k-points, then 624 bands on 3×3×3: 9.9 min on 16 virtual CPU cores (AMD EPYC)
VASP, r²SCAN, ground state, a hole in F3's 1s and its K edge, CaGaF5, 56 atoms, 450 eV, 2×2×2 k-points, then 624 bands on 3×3×3: 13.6 min on 16 virtual CPU cores (Intel(R) Xeon(R) Processor)
VASP, r²SCAN, ground state and a hole in Ca1's 2p, CaGaF5, 56 atoms, 450 eV, 2×2×2 k-points: 7.8 min on 16 virtual CPU cores (AMD EPYC)
VASP, r²SCAN, ground state and a hole in Ga1's 2p, CaGaF5, 56 atoms, 450 eV, 2×2×2 k-points: 5.6 min on 16 virtual CPU cores (AMD EPYC)
VASP, r²SCAN+U, core levels, CrF3, 8 atoms, 500 eV, 7×6×5 k-points: 3.0 min on 16 virtual CPU cores (Intel(R) Xeon(R) Processor @ 2.80GHz)
VASP, LAK+U, core levels, CrF3, 8 atoms, 500 eV, 7×6×5 k-points: 3.3 min on 16 virtual CPU cores (AMD EPYC)
VASP, r²SCAN+U, permittivity, CrF3, 8 atoms, 450 eV, 8×7×6 k-points: 4.4 min on 16 virtual CPU cores (AMD EPYC)
VASP, r²SCAN+U, ground state, a hole in F1's 1s and its K edge, CrF3, 48 atoms, 450 eV, 2×3×2 k-points, then 544 bands on 3×4×3: 39.1 min on 16 virtual CPU cores (AMD EPYC)
VASP, r²SCAN+U, ground state and a hole in Cr1's 2p, CrF3, 48 atoms, 450 eV, 2×3×2 k-points: 19.7 min on 16 virtual CPU cores (Intel(R) Xeon(R) Processor)
VASP, r²SCAN, core levels, CaF2, 3 atoms, 500 eV, 7×7×7 k-points: 0.17 min on 16 virtual CPU cores (AMD EPYC)
VASP, LAK, core levels, CaF2, 3 atoms, 500 eV, 7×7×7 k-points: 0.45 min on 16 virtual CPU cores (AMD EPYC)
VASP, r²SCAN, permittivity, CaF2, 3 atoms, 450 eV, 7×7×7 k-points: 0.18 min on 16 virtual CPU cores (AMD EPYC)
VASP, r²SCAN, ground state, a hole in F1's 1s and its K edge, CaF2, 39 atoms, 450 eV, 3×3×3 k-points, then 448 bands on 4×4×4: 7.6 min on 16 virtual CPU cores (AMD EPYC)
VASP, r²SCAN, ground state and a hole in Ca1's 2p, CaF2, 39 atoms, 450 eV, 3×3×3 k-points: 4.4 min on 16 virtual CPU cores (AMD EPYC)
VASP, r²SCAN, core levels, O2, 8 atoms, 500 eV, 7×6×3 k-points: 0.68 min on 16 virtual CPU cores (AMD EPYC)
VASP, LAK, core levels, O2, 8 atoms, 500 eV, 7×6×3 k-points: 1.9 min on 16 virtual CPU cores (AMD EPYC)
VASP, r²SCAN, permittivity, O2, 8 atoms, 450 eV, 8×7×3 k-points: 3.6 min on 16 virtual CPU cores (Intel(R) Xeon(R) Processor @ 2.80GHz)
VASP, r²SCAN, ground state, a hole in O2's 1s and its K edge, O2, 48 atoms, 450 eV, 3×2×2 k-points, then 660 bands on 4×3×3: 21.2 min on 60 virtual CPU cores (Intel(R) Xeon(R) Processor)
```

Further known sources of error: a numerical error that none of the above covers.

## Valence photoemission of Ca3Cr2Ga2O3F18, polymorph F1

An X-ray ejects a valence electron from close to a nucleus, where its orbital is much as in the free atom. So the spectrum is the density of filled states, with each element's s, p, d and f parts weighted by that atomic shell's cross-section: I(E) = Σ (σ/s) × D(E), with s the share that is explained below. The weights fall at different rates as the photons harden, so two photon energies tell the orbitals apart.

The states are from r²SCAN+U, at a cutoff of 500 eV, on the structure that r²SCAN+rVV10 relaxed, and are repeated in LAK, a meta-GGA of another design, for an error bar. Their energies are Kohn–Sham levels, which put localised bands at too small a binding energy. Spin–orbit splitting, satellites, lifetimes and the angle of emission are left out. Spectra are broadened to 0.6 eV at half height.

A cross-section is for a whole electron, while D(E) counts only the part of each state that lies inside the atoms' spheres. So each cross-section is divided by the share of the free atom's orbital that lies inside the same sphere. That is rough where the share is small, as for a cation's empty outer shells.

Nothing bound by more than 34 eV is shown.

Ordering of polymorph F1: F1-1, P1, 56 atoms, standing for orderings with 85% of the polymorph's weight at 300 K.

Spins in F1-1 are collinear and opposed, as relaxed, which need not be the lowest order; in CrF3 are parallel (ferromagnetic), as relaxed, which need not be the lowest order; in O2 are parallel (ferromagnetic), as relaxed, which need not be the lowest order. U − J is 2.2 eV on Cr (set by HSE06's moment), in r²SCAN and LAK alike. The orbitals' filling isn't controlled, so a shell that can be filled in several ways need not be in the lowest, or in the same one in every run.

For reference, CaGaF5, CrF3, CaF2 and O2 are relaxed in the same way and put through the same calculation. They made up the lowest mixture of competing phases at 0 K in the learned potential of the structure search. DFT may favour another mixture, so a sample that split could hold other phases, with other spectra.

The cross-sections are calculated for free atoms in their ground configurations, in the Hartree–Fock–Slater model, without relativity. For each electron of a shell l they are σ = (4π²αω/3)[l R(l − 1)² + (l + 1) R(l + 1)²]/(2l + 1), with R the radial dipole integral to the continuum. Each orbital is given the cross-section of the element's outermost shell of that kind. Where the filled s or p shell beneath is in the valence too, states within 6 eV of that deep band's peak are given the deep shell's cross-section instead. A d or f part with no such shell in the valence is mostly the neighbours' tails, and gets no weight.

| Shell | Level in the free atom (eV) | Barns per electron at 1.5 keV | Barns per electron at 6 keV | Radius set for the sphere (Å) | Share inside it |
| --- | --- | --- | --- | --- | --- |
| O 2s | -29.2 | 934 | 18.3 | 0.85 | 0.85 |
| O 2p | -14.2 | 63.5 | 0.31 | 0.85 | 0.778 |
| F 2s | -35.9 | 1400 | 29.8 | 0.85 | 0.908 |
| F 2p | -17.0 | 126 | 0.679 | 0.85 | 0.846 |
| Ca 4p | -3.1 | 40.2 | 0.508 | 1.45 | 0.0626 |
| Ca 3p | -33.8 | 1120 | 13.9 | 1.45 | 0.99 |
| Ca 3d | -5.7 | 32.7 | 0.0921 | 1.45 | 0.853 |
| Cr 4s | -5.9 | 211 | 9.93 | 1.39 | 0.279 |
| Cr 4p | -3.2 | 46.3 | 0.737 | 1.39 | 0.0743 |
| Cr 3d | -6.5 | 173 | 0.605 | 1.39 | 0.927 |
| Ga 4s | -11.4 | 585 | 32.7 | 1.22 | 0.576 |
| Ga 4p | -4.9 | 236 | 5.33 | 1.22 | 0.267 |
| Ga 3d | -27.8 | 1440 | 7.24 | 1.22 | 0.994 |
| Ca 4s | -5.4 | 179 | 7.33 | 1.45 | 0.208 |

### Ca3Cr2Ga2O3F18, polymorph F1, ordering F1-1

In r²SCAN+U, on a 4×3×3 mesh, the highest filled level is at 0.8509 eV. The settings and the last cycles are below, and then, as a sample of VASP's projections, those of the highest filled band of spin up at the first k-point. The atoms are 6 O, 36 F, 6 Ca, 4 Cr, 4 Ga, in that order.

```
ENCUT = 500
ISMEAR = 0
SIGMA = 0.03
ISPIN = 2
LDAU = True
LDAUL = -1 -1 -1 2 -1
LDAUU = 0.0 0.0 0.0 2.2 0.0
METAGGA = R2SCAN
LORBIT = 1
RWIGS = 0.85 0.85 1.45 1.39 1.22

       N       E                     dE             d eps       ncg     rms          rms(c)
DAV:  24    -0.496695396647E+03    0.12089E-03   -0.97690E-05 18000   0.980E-02    0.182E-02
DAV:  25    -0.496695370322E+03    0.26325E-04   -0.10198E-04 18096   0.870E-02
   1 F= -.49669537E+03 E0= -.49669537E+03  d E =-.674188E-30  mag=    -4.0002

band   226 # energy    0.85092915 # occ.  1.00000000
ion      s     py     pz     px    dxy    dyz    dz2    dxz  x2-y2  fy3x2   fxyz   fyz2    fz3   fxz2   fzx2    fx3    tot
    1  0.000  0.004  0.117  0.000  0.000  0.001  0.000  0.000  0.000  0.000  0.000  0.000  0.000  0.000  0.000  0.000  0.123
    2  0.000  0.004  0.117  0.000  0.000  0.001  0.000  0.000  0.000  0.000  0.000  0.000  0.000  0.000  0.000  0.000  0.123
    3  0.000  0.000  0.000  0.000  0.000  0.000  0.000  0.000  0.000  0.000  0.000  0.000  0.000  0.000  0.000  0.000  0.000
    4  0.000  0.006  0.248  0.000  0.000  0.003  0.000  0.000  0.000  0.000  0.000  0.000  0.000  0.000  0.001  0.000  0.259
    5  0.000  0.006  0.250  0.000  0.000  0.003  0.000  0.000  0.000  0.000  0.000  0.000  0.000  0.000  0.001  0.000  0.261
    6  0.000  0.000  0.000  0.000  0.000  0.000  0.000  0.000  0.000  0.000  0.000  0.000  0.000  0.000  0.000  0.000  0.000
    7  0.000  0.000  0.000  0.000  0.000  0.000  0.000  0.000  0.000  0.000  0.000  0.000  0.000  0.000  0.000  0.000  0.000
    8  0.000  0.000  0.000  0.000  0.000  0.000  0.000  0.000  0.000  0.000  0.000  0.000  0.000  0.000  0.000  0.000  0.000
    9  0.000  0.000  0.000  0.000  0.000  0.000  0.000  0.000  0.000  0.000  0.000  0.000  0.000  0.000  0.000  0.000  0.000
   10  0.000  0.000  0.000  0.000  0.000  0.000  0.000  0.000  0.000  0.000  0.000  0.000  0.000  0.000  0.000  0.000  0.000
   11  0.000  0.000  0.000  0.000  0.000  0.000  0.000  0.000  0.000  0.000  0.000  0.000  0.000  0.000  0.000  0.000  0.001
   12  0.000  0.000  0.000  0.000  0.000  0.000  0.000  0.000  0.000  0.000  0.000  0.000  0.000  0.000  0.000  0.000  0.001
   13  0.000  0.000  0.000  0.000  0.000  0.000  0.000  0.000  0.000  0.000  0.000  0.000  0.000  0.000  0.000  0.000  0.000
   14  0.000  0.000  0.000  0.000  0.000  0.000  0.000  0.000  0.000  0.000  0.000  0.000  0.000  0.000  0.000  0.000  0.000
   15  0.000  0.000  0.000  0.000  0.000  0.000  0.000  0.000  0.000  0.000  0.000  0.000  0.000  0.000  0.000  0.000  0.000
   16  0.000  0.000  0.000  0.000  0.000  0.000  0.000  0.000  0.000  0.000  0.000  0.000  0.000  0.000  0.000  0.000  0.000
   17  0.000  0.000  0.000  0.000  0.000  0.000  0.000  0.000  0.000  0.000  0.000  0.000  0.000  0.000  0.000  0.000  0.000
   18  0.000  0.000  0.000  0.000  0.000  0.000  0.000  0.000  0.000  0.000  0.000  0.000  0.000  0.000  0.000  0.000  0.000
   19  0.000  0.000  0.000  0.000  0.000  0.000  0.000  0.000  0.000  0.000  0.000  0.000  0.000  0.000  0.000  0.000  0.000
   20  0.000  0.000  0.002  0.000  0.000  0.000  0.000  0.000  0.000  0.000  0.000  0.000  0.000  0.000  0.000  0.000  0.002
   21  0.000  0.000  0.000  0.000  0.000  0.000  0.000  0.000  0.000  0.000  0.000  0.000  0.000  0.000  0.000  0.000  0.000
   22  0.000  0.000  0.000  0.000  0.000  0.000  0.000  0.000  0.000  0.000  0.000  0.000  0.000  0.000  0.000  0.000  0.001
   23  0.000  0.000  0.000  0.000  0.000  0.000  0.000  0.000  0.000  0.000  0.000  0.000  0.000  0.000  0.000  0.000  0.001
   24  0.000  0.000  0.000  0.000  0.000  0.000  0.000  0.000  0.000  0.000  0.000  0.000  0.000  0.000  0.000  0.000  0.000
   25  0.000  0.000  0.000  0.000  0.000  0.000  0.000  0.000  0.000  0.000  0.000  0.000  0.000  0.000  0.000  0.000  0.000
   26  0.000  0.000  0.000  0.000  0.000  0.000  0.000  0.000  0.000  0.000  0.000  0.000  0.000  0.000  0.000  0.000  0.000
   27  0.000  0.000  0.000  0.000  0.000  0.000  0.000  0.000  0.000  0.000  0.000  0.000  0.000  0.000  0.000  0.000  0.000
   28  0.000  0.000  0.001  0.000  0.000  0.000  0.000  0.000  0.000  0.000  0.000  0.000  0.000  0.000  0.000  0.000  0.001
   29  0.000  0.000  0.001  0.000  0.000  0.000  0.000  0.000  0.000  0.000  0.000  0.000  0.000  0.000  0.000  0.000  0.001
   30  0.000  0.000  0.000  0.000  0.000  0.000  0.000  0.000  0.000  0.000  0.000  0.000  0.000  0.000  0.000  0.000  0.000
   31  0.000  0.000  0.000  0.000  0.000  0.000  0.000  0.000  0.000  0.000  0.000  0.000  0.000  0.000  0.000  0.000  0.000
   32  0.000  0.000  0.000  0.000  0.000  0.000  0.000  0.000  0.000  0.000  0.000  0.000  0.000  0.000  0.000  0.000  0.000
   33  0.000  0.000  0.000  0.000  0.000  0.000  0.000  0.000  0.000  0.000  0.000  0.000  0.000  0.000  0.000  0.000  0.000
   34  0.000  0.000  0.000  0.000  0.000  0.000  0.000  0.000  0.000  0.000  0.000  0.000  0.000  0.000  0.000  0.000  0.000
   35  0.000  0.000  0.000  0.000  0.000  0.000  0.000  0.000  0.000  0.000  0.000  0.000  0.000  0.000  0.000  0.000  0.000
   36  0.000  0.000  0.000  0.000  0.000  0.000  0.000  0.000  0.000  0.000  0.000  0.000  0.000  0.000  0.000  0.000  0.000
   37  0.000  0.000  0.000  0.000  0.000  0.000  0.000  0.000  0.000  0.000  0.000  0.000  0.000  0.000  0.000  0.000  0.000
   38  0.000  0.000  0.003  0.000  0.000  0.000  0.000  0.000  0.000  0.000  0.000  0.000  0.000  0.000  0.000  0.000  0.003
   39  0.000  0.000  0.000  0.000  0.000  0.000  0.000  0.000  0.000  0.000  0.000  0.000  0.000  0.000  0.000  0.000  0.000
   40  0.000  0.000  0.000  0.000  0.000  0.000  0.000  0.000  0.000  0.000  0.000  0.000  0.000  0.000  0.000  0.000  0.000
   41  0.000  0.000  0.000  0.001  0.000  0.000  0.000  0.000  0.000  0.000  0.000  0.000  0.000  0.000  0.000  0.000  0.001
   42  0.000  0.000  0.000  0.000  0.000  0.000  0.000  0.000  0.000  0.000  0.000  0.000  0.000  0.000  0.000  0.000  0.000
   43  0.000  0.000  0.000  0.000  0.000  0.000  0.000  0.000  0.000  0.000  0.000  0.000  0.000  0.000  0.000  0.000  0.000
   44  0.000  0.000  0.000  0.000  0.000  0.000  0.000  0.000  0.000  0.000  0.000  0.000  0.000  0.000  0.000  0.000  0.000
   45  0.000  0.000  0.000  0.000  0.000  0.000  0.000  0.000  0.000  0.000  0.000  0.000  0.000  0.000  0.000  0.000  0.000
   46  0.000  0.000  0.000  0.000  0.000  0.000  0.000  0.000  0.000  0.000  0.000  0.000  0.000  0.000  0.000  0.000  0.000
   47  0.000  0.000  0.000  0.000  0.000  0.000  0.000  0.000  0.000  0.000  0.000  0.000  0.000  0.000  0.000  0.000  0.000
   48  0.000  0.000  0.000  0.000  0.000  0.000  0.000  0.000  0.000  0.000  0.000  0.000  0.000  0.000  0.000  0.000  0.000
   49  0.000  0.000  0.000  0.000  0.000  0.000  0.000  0.000  0.000  0.000  0.000  0.000  0.000  0.000  0.000  0.000  0.000
   50  0.000  0.000  0.000  0.000  0.000  0.000  0.000  0.000  0.000  0.000  0.000  0.000  0.000  0.000  0.000  0.000  0.000
   51  0.000  0.000  0.000  0.000  0.000  0.000  0.000  0.000  0.000  0.000  0.000  0.000  0.000  0.000  0.000  0.000  0.000
   52  0.000  0.000  0.000  0.000  0.000  0.000  0.000  0.000  0.000  0.000  0.000  0.000  0.000  0.000  0.000  0.000  0.000
   53  0.000  0.000  0.000  0.000  0.000  0.000  0.000  0.000  0.000  0.000  0.000  0.000  0.000  0.000  0.000  0.000  0.000
   54  0.000  0.000  0.000  0.000  0.000  0.000  0.000  0.000  0.000  0.000  0.000  0.000  0.000  0.000  0.000  0.000  0.000
   55  0.000  0.000  0.000  0.000  0.000  0.000  0.000  0.000  0.000  0.000  0.000  0.000  0.000  0.000  0.000  0.000  0.000
   56  0.000  0.000  0.000  0.000  0.000  0.000  0.000  0.000  0.000  0.000  0.000  0.000  0.000  0.000  0.000  0.000  0.000
tot    0.000  0.021  0.741  0.004  0.000  0.009  0.001  0.001  0.000  0.000  0.001  0.001  0.001  0.000  0.002  0.000  0.782
```

In LAK+U, on a 4×3×3 mesh, the highest filled level is at 0.8346 eV. The settings and the last cycles are below, and then, as a sample of VASP's projections, those of the highest filled band of spin up at the first k-point. The atoms are 6 O, 36 F, 6 Ca, 4 Cr, 4 Ga, in that order.

```
ENCUT = 500
ISMEAR = 0
SIGMA = 0.03
ISPIN = 2
LDAU = True
LDAUL = -1 -1 -1 2 -1
LDAUU = 0.0 0.0 0.0 2.2 0.0
METAGGA = LAK
LORBIT = 1
RWIGS = 0.85 0.85 1.45 1.39 1.22

       N       E                     dE             d eps       ncg     rms          rms(c)
DAV:  24    -0.219571813168E+03    0.13481E-03   -0.81183E-05 18816   0.134E-01    0.134E-02
DAV:  25    -0.219571809717E+03    0.34515E-05   -0.18675E-04 20584   0.800E-02
   1 F= -.21957181E+03 E0= -.21957181E+03  d E =-.527069E-12  mag=    -3.9999

band   226 # energy    0.83459282 # occ.  1.00000000
ion      s     py     pz     px    dxy    dyz    dz2    dxz  x2-y2  fy3x2   fxyz   fyz2    fz3   fxz2   fzx2    fx3    tot
    1  0.000  0.003  0.113  0.000  0.000  0.001  0.000  0.000  0.000  0.000  0.000  0.000  0.000  0.000  0.000  0.000  0.119
    2  0.000  0.003  0.114  0.000  0.000  0.001  0.000  0.000  0.000  0.000  0.000  0.000  0.000  0.000  0.000  0.000  0.119
    3  0.000  0.000  0.000  0.000  0.000  0.000  0.000  0.000  0.000  0.000  0.000  0.000  0.000  0.000  0.000  0.000  0.000
    4  0.000  0.005  0.251  0.000  0.000  0.003  0.000  0.000  0.000  0.000  0.000  0.000  0.000  0.000  0.001  0.000  0.262
    5  0.000  0.005  0.253  0.000  0.000  0.003  0.000  0.000  0.000  0.000  0.000  0.000  0.000  0.000  0.001  0.000  0.263
    6  0.000  0.000  0.000  0.000  0.000  0.000  0.000  0.000  0.000  0.000  0.000  0.000  0.000  0.000  0.000  0.000  0.000
    7  0.000  0.000  0.000  0.000  0.000  0.000  0.000  0.000  0.000  0.000  0.000  0.000  0.000  0.000  0.000  0.000  0.000
    8  0.000  0.000  0.000  0.000  0.000  0.000  0.000  0.000  0.000  0.000  0.000  0.000  0.000  0.000  0.000  0.000  0.000
    9  0.000  0.000  0.000  0.000  0.000  0.000  0.000  0.000  0.000  0.000  0.000  0.000  0.000  0.000  0.000  0.000  0.000
   10  0.000  0.000  0.000  0.000  0.000  0.000  0.000  0.000  0.000  0.000  0.000  0.000  0.000  0.000  0.000  0.000  0.000
   11  0.000  0.000  0.000  0.000  0.000  0.000  0.000  0.000  0.000  0.000  0.000  0.000  0.000  0.000  0.000  0.000  0.001
   12  0.000  0.000  0.000  0.000  0.000  0.000  0.000  0.000  0.000  0.000  0.000  0.000  0.000  0.000  0.000  0.000  0.001
   13  0.000  0.000  0.000  0.000  0.000  0.000  0.000  0.000  0.000  0.000  0.000  0.000  0.000  0.000  0.000  0.000  0.000
   14  0.000  0.000  0.000  0.000  0.000  0.000  0.000  0.000  0.000  0.000  0.000  0.000  0.000  0.000  0.000  0.000  0.000
   15  0.000  0.000  0.000  0.000  0.000  0.000  0.000  0.000  0.000  0.000  0.000  0.000  0.000  0.000  0.000  0.000  0.000
   16  0.000  0.000  0.000  0.000  0.000  0.000  0.000  0.000  0.000  0.000  0.000  0.000  0.000  0.000  0.000  0.000  0.000
   17  0.000  0.000  0.000  0.000  0.000  0.000  0.000  0.000  0.000  0.000  0.000  0.000  0.000  0.000  0.000  0.000  0.000
   18  0.000  0.000  0.000  0.000  0.000  0.000  0.000  0.000  0.000  0.000  0.000  0.000  0.000  0.000  0.000  0.000  0.000
   19  0.000  0.000  0.000  0.000  0.000  0.000  0.000  0.000  0.000  0.000  0.000  0.000  0.000  0.000  0.000  0.000  0.000
   20  0.000  0.000  0.002  0.000  0.000  0.000  0.000  0.000  0.000  0.000  0.000  0.000  0.000  0.000  0.000  0.000  0.003
   21  0.000  0.000  0.000  0.000  0.000  0.000  0.000  0.000  0.000  0.000  0.000  0.000  0.000  0.000  0.000  0.000  0.000
   22  0.000  0.000  0.000  0.000  0.000  0.000  0.000  0.000  0.000  0.000  0.000  0.000  0.000  0.000  0.000  0.000  0.001
   23  0.000  0.000  0.000  0.000  0.000  0.000  0.000  0.000  0.000  0.000  0.000  0.000  0.000  0.000  0.000  0.000  0.001
   24  0.000  0.000  0.000  0.000  0.000  0.000  0.000  0.000  0.000  0.000  0.000  0.000  0.000  0.000  0.000  0.000  0.000
   25  0.000  0.000  0.000  0.000  0.000  0.000  0.000  0.000  0.000  0.000  0.000  0.000  0.000  0.000  0.000  0.000  0.000
   26  0.000  0.000  0.000  0.000  0.000  0.000  0.000  0.000  0.000  0.000  0.000  0.000  0.000  0.000  0.000  0.000  0.000
   27  0.000  0.000  0.000  0.000  0.000  0.000  0.000  0.000  0.000  0.000  0.000  0.000  0.000  0.000  0.000  0.000  0.000
   28  0.000  0.000  0.001  0.000  0.000  0.000  0.000  0.000  0.000  0.000  0.000  0.000  0.000  0.000  0.000  0.000  0.001
   29  0.000  0.000  0.001  0.000  0.000  0.000  0.000  0.000  0.000  0.000  0.000  0.000  0.000  0.000  0.000  0.000  0.001
   30  0.000  0.000  0.000  0.000  0.000  0.000  0.000  0.000  0.000  0.000  0.000  0.000  0.000  0.000  0.000  0.000  0.000
   31  0.000  0.000  0.000  0.000  0.000  0.000  0.000  0.000  0.000  0.000  0.000  0.000  0.000  0.000  0.000  0.000  0.000
   32  0.000  0.000  0.000  0.000  0.000  0.000  0.000  0.000  0.000  0.000  0.000  0.000  0.000  0.000  0.000  0.000  0.000
   33  0.000  0.000  0.000  0.000  0.000  0.000  0.000  0.000  0.000  0.000  0.000  0.000  0.000  0.000  0.000  0.000  0.000
   34  0.000  0.000  0.000  0.000  0.000  0.000  0.000  0.000  0.000  0.000  0.000  0.000  0.000  0.000  0.000  0.000  0.000
   35  0.000  0.000  0.000  0.000  0.000  0.000  0.000  0.000  0.000  0.000  0.000  0.000  0.000  0.000  0.000  0.000  0.000
   36  0.000  0.000  0.000  0.000  0.000  0.000  0.000  0.000  0.000  0.000  0.000  0.000  0.000  0.000  0.000  0.000  0.000
   37  0.000  0.000  0.000  0.000  0.000  0.000  0.000  0.000  0.000  0.000  0.000  0.000  0.000  0.000  0.000  0.000  0.000
   38  0.000  0.000  0.003  0.000  0.000  0.000  0.000  0.000  0.000  0.000  0.000  0.000  0.000  0.000  0.000  0.000  0.004
   39  0.000  0.000  0.000  0.000  0.000  0.000  0.000  0.000  0.000  0.000  0.000  0.000  0.000  0.000  0.000  0.000  0.000
   40  0.000  0.000  0.000  0.000  0.000  0.000  0.000  0.000  0.000  0.000  0.000  0.000  0.000  0.000  0.000  0.000  0.000
   41  0.000  0.000  0.000  0.001  0.000  0.000  0.000  0.000  0.000  0.000  0.000  0.000  0.000  0.000  0.000  0.000  0.001
   42  0.000  0.000  0.000  0.000  0.000  0.000  0.000  0.000  0.000  0.000  0.000  0.000  0.000  0.000  0.000  0.000  0.000
   43  0.000  0.000  0.000  0.000  0.000  0.000  0.000  0.000  0.000  0.000  0.000  0.000  0.000  0.000  0.000  0.000  0.000
   44  0.000  0.000  0.000  0.000  0.000  0.000  0.000  0.000  0.000  0.000  0.000  0.000  0.000  0.000  0.000  0.000  0.000
   45  0.000  0.000  0.000  0.000  0.000  0.000  0.000  0.000  0.000  0.000  0.000  0.000  0.000  0.000  0.000  0.000  0.000
   46  0.000  0.000  0.000  0.000  0.000  0.000  0.000  0.000  0.000  0.000  0.000  0.000  0.000  0.000  0.000  0.000  0.000
   47  0.000  0.000  0.000  0.000  0.000  0.000  0.000  0.000  0.000  0.000  0.000  0.000  0.000  0.000  0.000  0.000  0.000
   48  0.000  0.000  0.000  0.000  0.000  0.000  0.000  0.000  0.000  0.000  0.000  0.000  0.000  0.000  0.000  0.000  0.000
   49  0.000  0.000  0.000  0.000  0.000  0.000  0.000  0.000  0.000  0.000  0.000  0.000  0.000  0.000  0.000  0.000  0.000
   50  0.000  0.000  0.000  0.000  0.000  0.000  0.000  0.000  0.000  0.000  0.000  0.000  0.000  0.000  0.000  0.000  0.000
   51  0.000  0.000  0.000  0.000  0.000  0.000  0.000  0.000  0.000  0.000  0.000  0.000  0.000  0.000  0.000  0.000  0.000
   52  0.000  0.000  0.000  0.000  0.000  0.000  0.000  0.000  0.000  0.000  0.000  0.000  0.000  0.000  0.000  0.000  0.000
   53  0.000  0.000  0.000  0.000  0.000  0.000  0.000  0.000  0.000  0.000  0.000  0.000  0.000  0.000  0.000  0.000  0.000
   54  0.000  0.000  0.000  0.000  0.000  0.000  0.000  0.000  0.000  0.000  0.000  0.000  0.000  0.000  0.000  0.000  0.000
   55  0.000  0.000  0.000  0.000  0.000  0.000  0.000  0.000  0.000  0.000  0.000  0.000  0.000  0.000  0.000  0.000  0.000
   56  0.000  0.000  0.000  0.000  0.000  0.000  0.000  0.000  0.000  0.000  0.000  0.000  0.000  0.000  0.000  0.000  0.000
tot    0.000  0.020  0.740  0.004  0.000  0.009  0.001  0.001  0.000  0.000  0.001  0.001  0.001  0.000  0.002  0.000  0.780
```

The filled states of r²SCAN+U, per eV and atom, summed from VASP's projections with a Gaussian of standard deviation 0.15 eV, and the two spectra in barns per eV and atom, are below. Rows with next to no filled states are left out.

| Binding energy (eV) | O s | O p | F s | F p | Ca p | Ca d | Cr s | Cr p | Cr d | Cr f | Ga s | Ga p | Ga d | At 1.5 keV | At 6 keV |
| --- | --- | --- | --- | --- | --- | --- | --- | --- | --- | --- | --- | --- | --- | --- | --- |
| -0.4 | 0.000 | 0.002 | 0.000 | 0.000 | 0.000 | 0.000 | 0.000 | 0.000 | 0.000 | 0.000 | 0.000 | 0.000 | 0.000 | 1.62 | 0.00795 |
| -0.2 | 0.000 | 0.041 | 0.000 | 0.001 | 0.000 | 0.000 | 0.000 | 0.000 | 0.000 | 0.000 | 0.000 | 0.000 | 0.000 | 4.61 | 0.0226 |
| 0.0 | 0.000 | 0.135 | 0.000 | 0.002 | 0.000 | 0.000 | 0.000 | 0.000 | 0.000 | 0.000 | 0.000 | 0.000 | 0.000 | 7.82 | 0.0378 |
| 0.2 | 0.000 | 0.081 | 0.000 | 0.002 | 0.000 | 0.000 | 0.000 | 0.000 | 0.002 | 0.000 | 0.000 | 0.000 | 0.000 | 10.7 | 0.0496 |
| 0.4 | 0.000 | 0.009 | 0.000 | 0.014 | 0.000 | 0.000 | 0.000 | 0.000 | 0.041 | 0.000 | 0.000 | 0.000 | 0.000 | 17.6 | 0.0772 |
| 0.6 | 0.000 | 0.000 | 0.000 | 0.050 | 0.000 | 0.000 | 0.000 | 0.000 | 0.155 | 0.000 | 0.000 | 0.000 | 0.000 | 26.1 | 0.113 |
| 0.8 | 0.000 | 0.000 | 0.000 | 0.044 | 0.000 | 0.000 | 0.000 | 0.000 | 0.139 | 0.000 | 0.000 | 0.000 | 0.000 | 24.6 | 0.106 |
| 1.0 | 0.000 | 0.000 | 0.000 | 0.010 | 0.000 | 0.000 | 0.000 | 0.000 | 0.034 | 0.000 | 0.000 | 0.000 | 0.000 | 13.6 | 0.0586 |
| 1.2 | 0.000 | 0.000 | 0.000 | 0.001 | 0.000 | 0.000 | 0.000 | 0.000 | 0.002 | 0.000 | 0.000 | 0.000 | 0.000 | 4.91 | 0.0211 |
| 1.4 | 0.000 | 0.000 | 0.000 | 0.001 | 0.000 | 0.000 | 0.000 | 0.000 | 0.002 | 0.000 | 0.000 | 0.000 | 0.000 | 3.64 | 0.0162 |
| 1.6 | 0.000 | 0.000 | 0.000 | 0.013 | 0.000 | 0.000 | 0.000 | 0.000 | 0.025 | 0.000 | 0.000 | 0.000 | 0.000 | 8.13 | 0.0381 |
| 1.8 | 0.000 | 0.000 | 0.000 | 0.034 | 0.000 | 0.000 | 0.000 | 0.000 | 0.055 | 0.000 | 0.000 | 0.000 | 0.000 | 17 | 0.0863 |
| 2.0 | 0.000 | 0.000 | 0.000 | 0.098 | 0.000 | 0.000 | 0.000 | 0.000 | 0.021 | 0.000 | 0.000 | 0.000 | 0.000 | 35.7 | 0.198 |
| 2.2 | 0.000 | 0.002 | 0.000 | 0.403 | 0.001 | 0.002 | 0.000 | 0.000 | 0.004 | 0.001 | 0.000 | 0.000 | 0.002 | 71.9 | 0.415 |
| 2.4 | 0.000 | 0.009 | 0.000 | 0.759 | 0.002 | 0.004 | 0.000 | 0.001 | 0.007 | 0.003 | 0.000 | 0.000 | 0.004 | 119 | 0.695 |
| 2.6 | 0.000 | 0.018 | 0.000 | 0.952 | 0.003 | 0.005 | 0.000 | 0.002 | 0.011 | 0.005 | 0.000 | 0.001 | 0.010 | 162 | 0.964 |
| 2.8 | 0.000 | 0.024 | 0.001 | 1.118 | 0.004 | 0.008 | 0.000 | 0.003 | 0.012 | 0.007 | 0.000 | 0.002 | 0.018 | 197 | 1.19 |
| 3.0 | 0.000 | 0.037 | 0.001 | 1.221 | 0.006 | 0.010 | 0.001 | 0.005 | 0.014 | 0.010 | 0.001 | 0.002 | 0.024 | 213 | 1.32 |
| 3.2 | 0.000 | 0.046 | 0.001 | 1.093 | 0.006 | 0.012 | 0.001 | 0.006 | 0.016 | 0.012 | 0.001 | 0.003 | 0.020 | 203 | 1.3 |
| 3.4 | 0.000 | 0.041 | 0.001 | 0.900 | 0.006 | 0.010 | 0.001 | 0.006 | 0.016 | 0.011 | 0.000 | 0.003 | 0.013 | 177 | 1.19 |
| 3.6 | 0.000 | 0.032 | 0.001 | 0.741 | 0.005 | 0.008 | 0.001 | 0.006 | 0.018 | 0.010 | 0.000 | 0.004 | 0.010 | 153 | 1.09 |
| 3.8 | 0.000 | 0.028 | 0.001 | 0.660 | 0.005 | 0.008 | 0.002 | 0.009 | 0.024 | 0.008 | 0.000 | 0.004 | 0.007 | 137 | 1.06 |
| 4.0 | 0.001 | 0.037 | 0.001 | 0.579 | 0.005 | 0.008 | 0.003 | 0.012 | 0.027 | 0.006 | 0.000 | 0.004 | 0.006 | 133 | 1.13 |
| 4.2 | 0.001 | 0.081 | 0.002 | 0.568 | 0.005 | 0.008 | 0.006 | 0.018 | 0.034 | 0.004 | 0.000 | 0.005 | 0.006 | 137 | 1.26 |
| 4.4 | 0.001 | 0.115 | 0.002 | 0.576 | 0.005 | 0.008 | 0.006 | 0.022 | 0.045 | 0.003 | 0.001 | 0.006 | 0.006 | 143 | 1.39 |
| 4.6 | 0.001 | 0.097 | 0.003 | 0.555 | 0.005 | 0.008 | 0.005 | 0.024 | 0.050 | 0.002 | 0.001 | 0.009 | 0.006 | 144 | 1.46 |
| 4.8 | 0.001 | 0.059 | 0.003 | 0.528 | 0.004 | 0.007 | 0.007 | 0.023 | 0.050 | 0.002 | 0.001 | 0.014 | 0.005 | 137 | 1.48 |
| 5.0 | 0.001 | 0.030 | 0.003 | 0.428 | 0.003 | 0.006 | 0.008 | 0.012 | 0.046 | 0.001 | 0.001 | 0.017 | 0.004 | 125 | 1.47 |
| 5.2 | 0.001 | 0.031 | 0.003 | 0.387 | 0.003 | 0.005 | 0.010 | 0.005 | 0.052 | 0.002 | 0.001 | 0.019 | 0.003 | 120 | 1.49 |
| 5.4 | 0.002 | 0.048 | 0.004 | 0.416 | 0.002 | 0.004 | 0.012 | 0.004 | 0.070 | 0.003 | 0.001 | 0.022 | 0.003 | 123 | 1.54 |
| 5.6 | 0.005 | 0.074 | 0.004 | 0.409 | 0.002 | 0.003 | 0.009 | 0.004 | 0.092 | 0.003 | 0.001 | 0.023 | 0.003 | 124 | 1.52 |
| 5.8 | 0.006 | 0.085 | 0.003 | 0.359 | 0.002 | 0.003 | 0.008 | 0.004 | 0.111 | 0.003 | 0.001 | 0.016 | 0.001 | 111 | 1.32 |
| 6.0 | 0.003 | 0.046 | 0.002 | 0.255 | 0.002 | 0.002 | 0.007 | 0.003 | 0.099 | 0.002 | 0.001 | 0.006 | 0.000 | 84.6 | 0.986 |
| 6.2 | 0.001 | 0.015 | 0.002 | 0.166 | 0.001 | 0.002 | 0.006 | 0.002 | 0.076 | 0.001 | 0.001 | 0.002 | 0.000 | 55.7 | 0.664 |
| 6.4 | 0.000 | 0.007 | 0.001 | 0.065 | 0.000 | 0.001 | 0.003 | 0.001 | 0.034 | 0.000 | 0.000 | 0.000 | 0.000 | 35.8 | 0.544 |
| 6.6 | 0.003 | 0.040 | 0.001 | 0.022 | 0.000 | 0.000 | 0.000 | 0.000 | 0.004 | 0.000 | 0.005 | 0.000 | 0.000 | 36.7 | 0.876 |
| 6.8 | 0.006 | 0.149 | 0.004 | 0.084 | 0.001 | 0.001 | 0.001 | 0.001 | 0.003 | 0.000 | 0.026 | 0.000 | 0.000 | 53.4 | 1.54 |
| 7.0 | 0.003 | 0.153 | 0.005 | 0.098 | 0.001 | 0.001 | 0.001 | 0.001 | 0.004 | 0.000 | 0.031 | 0.000 | 0.000 | 63.2 | 2 |
| 7.2 | 0.000 | 0.039 | 0.004 | 0.095 | 0.001 | 0.001 | 0.001 | 0.001 | 0.002 | 0.000 | 0.034 | 0.000 | 0.000 | 57.6 | 1.99 |
| 7.4 | 0.000 | 0.002 | 0.003 | 0.079 | 0.000 | 0.001 | 0.001 | 0.001 | 0.002 | 0.000 | 0.030 | 0.000 | 0.000 | 40.5 | 1.5 |
| 7.6 | 0.000 | 0.000 | 0.001 | 0.014 | 0.000 | 0.000 | 0.000 | 0.000 | 0.000 | 0.000 | 0.005 | 0.000 | 0.000 | 19.2 | 0.734 |
| 7.8 | 0.000 | 0.000 | 0.000 | 0.000 | 0.000 | 0.000 | 0.000 | 0.000 | 0.000 | 0.000 | 0.000 | 0.000 | 0.000 | 5.4 | 0.209 |
| 11.8 | 0.002 | 0.000 | 0.000 | 0.000 | 0.000 | 0.000 | 0.000 | 0.000 | 0.000 | 0.000 | 0.000 | 0.000 | 0.000 | 12.6 | 0.244 |
| 12.0 | 0.027 | 0.004 | 0.000 | 0.000 | 0.000 | 0.000 | 0.000 | 0.000 | 0.000 | 0.000 | 0.000 | 0.000 | 0.000 | 31.2 | 0.605 |
| 12.2 | 0.064 | 0.010 | 0.000 | 0.000 | 0.000 | 0.000 | 0.000 | 0.000 | 0.000 | 0.000 | 0.000 | 0.000 | 0.000 | 42.2 | 0.813 |
| 12.4 | 0.025 | 0.004 | 0.000 | 0.000 | 0.000 | 0.000 | 0.000 | 0.000 | 0.000 | 0.000 | 0.000 | 0.000 | 0.000 | 36.5 | 0.619 |
| 12.6 | 0.002 | 0.000 | 0.000 | 0.000 | 0.000 | 0.000 | 0.000 | 0.000 | 0.000 | 0.000 | 0.000 | 0.000 | 0.000 | 69.8 | 0.531 |
| 12.8 | 0.000 | 0.000 | 0.000 | 0.000 | 0.000 | 0.000 | 0.000 | 0.000 | 0.000 | 0.000 | 0.000 | 0.000 | 0.026 | 300 | 1.59 |
| 13.0 | 0.000 | 0.000 | 0.004 | 0.006 | 0.000 | 0.000 | 0.000 | 0.000 | 0.000 | 0.000 | 0.000 | 0.000 | 0.428 | 855 | 4.44 |
| 13.2 | 0.000 | 0.000 | 0.012 | 0.021 | 0.001 | 0.000 | 0.000 | 0.000 | 0.000 | 0.000 | 0.000 | 0.000 | 1.413 | 1400 | 7.24 |
| 13.4 | 0.000 | 0.000 | 0.008 | 0.019 | 0.000 | 0.000 | 0.000 | 0.000 | 0.000 | 0.000 | 0.000 | 0.000 | 1.180 | 1320 | 6.83 |
| 13.6 | 0.000 | 0.000 | 0.002 | 0.007 | 0.000 | 0.000 | 0.000 | 0.000 | 0.000 | 0.000 | 0.000 | 0.000 | 0.326 | 736 | 3.8 |
| 13.8 | 0.000 | 0.000 | 0.000 | 0.001 | 0.000 | 0.000 | 0.000 | 0.000 | 0.000 | 0.000 | 0.000 | 0.000 | 0.029 | 245 | 1.27 |
| 14.0 | 0.000 | 0.000 | 0.000 | 0.000 | 0.000 | 0.000 | 0.000 | 0.000 | 0.000 | 0.000 | 0.000 | 0.000 | 0.001 | 51.5 | 0.31 |
| 14.2 | 0.002 | 0.000 | 0.000 | 0.000 | 0.000 | 0.000 | 0.000 | 0.000 | 0.000 | 0.000 | 0.000 | 0.000 | 0.000 | 19.4 | 0.296 |
| 14.4 | 0.031 | 0.004 | 0.000 | 0.000 | 0.000 | 0.000 | 0.000 | 0.000 | 0.000 | 0.000 | 0.000 | 0.000 | 0.000 | 33.6 | 0.647 |
| 14.6 | 0.066 | 0.008 | 0.000 | 0.000 | 0.000 | 0.000 | 0.000 | 0.000 | 0.000 | 0.000 | 0.000 | 0.000 | 0.000 | 43.4 | 0.842 |
| 14.8 | 0.024 | 0.003 | 0.000 | 0.000 | 0.000 | 0.000 | 0.000 | 0.000 | 0.000 | 0.000 | 0.000 | 0.000 | 0.000 | 30.6 | 0.594 |
| 15.0 | 0.001 | 0.000 | 0.000 | 0.000 | 0.000 | 0.000 | 0.000 | 0.000 | 0.000 | 0.000 | 0.000 | 0.000 | 0.000 | 11.7 | 0.226 |
| 18.6 | 0.002 | 0.000 | 0.000 | 0.000 | 0.000 | 0.000 | 0.000 | 0.000 | 0.000 | 0.000 | 0.000 | 0.000 | 0.000 | 16.7 | 0.328 |
| 18.8 | 0.030 | 0.000 | 0.000 | 0.000 | 0.000 | 0.000 | 0.002 | 0.004 | 0.005 | 0.002 | 0.000 | 0.000 | 0.000 | 49.7 | 0.929 |
| 19.0 | 0.069 | 0.001 | 0.000 | 0.000 | 0.003 | 0.000 | 0.005 | 0.009 | 0.012 | 0.004 | 0.000 | 0.000 | 0.000 | 123 | 2.03 |
| 19.2 | 0.039 | 0.001 | 0.005 | 0.000 | 0.073 | 0.000 | 0.003 | 0.005 | 0.007 | 0.002 | 0.000 | 0.000 | 0.000 | 310 | 4.5 |
| 19.4 | 0.061 | 0.001 | 0.027 | 0.002 | 0.455 | 0.000 | 0.004 | 0.008 | 0.010 | 0.003 | 0.000 | 0.000 | 0.001 | 646 | 8.85 |
| 19.6 | 0.051 | 0.001 | 0.044 | 0.004 | 0.957 | 0.000 | 0.004 | 0.007 | 0.009 | 0.003 | 0.000 | 0.000 | 0.001 | 924 | 12.3 |
| 19.8 | 0.008 | 0.000 | 0.030 | 0.004 | 0.896 | 0.000 | 0.001 | 0.001 | 0.001 | 0.000 | 0.000 | 0.000 | 0.001 | 875 | 11.4 |
| 20.0 | 0.000 | 0.000 | 0.010 | 0.002 | 0.419 | 0.000 | 0.000 | 0.000 | 0.000 | 0.000 | 0.000 | 0.000 | 0.000 | 559 | 7.2 |
| 20.2 | 0.000 | 0.000 | 0.002 | 0.000 | 0.119 | 0.000 | 0.000 | 0.000 | 0.000 | 0.000 | 0.000 | 0.000 | 0.000 | 245 | 3.13 |
| 20.4 | 0.000 | 0.000 | 0.000 | 0.000 | 0.011 | 0.000 | 0.000 | 0.000 | 0.000 | 0.000 | 0.000 | 0.000 | 0.000 | 73.2 | 0.928 |
| 22.4 | 0.000 | 0.000 | 0.010 | 0.000 | 0.000 | 0.000 | 0.000 | 0.000 | 0.000 | 0.000 | 0.000 | 0.000 | 0.000 | 71.6 | 1.5 |
| 22.6 | 0.000 | 0.000 | 0.098 | 0.000 | 0.003 | 0.000 | 0.000 | 0.002 | 0.002 | 0.001 | 0.000 | 0.000 | 0.000 | 205 | 4.29 |
| 22.8 | 0.000 | 0.000 | 0.250 | 0.001 | 0.007 | 0.001 | 0.001 | 0.003 | 0.003 | 0.002 | 0.000 | 0.001 | 0.001 | 405 | 8.49 |
| 23.0 | 0.000 | 0.000 | 0.407 | 0.001 | 0.012 | 0.001 | 0.001 | 0.003 | 0.003 | 0.001 | 0.001 | 0.003 | 0.004 | 623 | 13 |
| 23.2 | 0.000 | 0.000 | 0.499 | 0.001 | 0.016 | 0.001 | 0.001 | 0.002 | 0.002 | 0.001 | 0.001 | 0.004 | 0.007 | 833 | 17.4 |
| 23.4 | 0.000 | 0.000 | 0.644 | 0.001 | 0.021 | 0.001 | 0.000 | 0.003 | 0.004 | 0.001 | 0.001 | 0.005 | 0.009 | 1050 | 21.9 |
| 23.6 | 0.000 | 0.000 | 0.833 | 0.002 | 0.021 | 0.001 | 0.001 | 0.008 | 0.008 | 0.003 | 0.002 | 0.005 | 0.008 | 1200 | 25.2 |
| 23.8 | 0.000 | 0.000 | 0.842 | 0.002 | 0.016 | 0.001 | 0.003 | 0.011 | 0.013 | 0.005 | 0.002 | 0.004 | 0.005 | 1170 | 24.6 |
| 24.0 | 0.000 | 0.000 | 0.565 | 0.001 | 0.012 | 0.001 | 0.004 | 0.007 | 0.007 | 0.003 | 0.002 | 0.003 | 0.002 | 943 | 19.9 |
| 24.2 | 0.000 | 0.000 | 0.388 | 0.001 | 0.010 | 0.000 | 0.003 | 0.004 | 0.004 | 0.002 | 0.003 | 0.002 | 0.001 | 696 | 14.8 |
| 24.4 | 0.000 | 0.000 | 0.333 | 0.001 | 0.007 | 0.000 | 0.005 | 0.002 | 0.002 | 0.001 | 0.005 | 0.001 | 0.001 | 508 | 10.9 |
| 24.6 | 0.000 | 0.000 | 0.222 | 0.001 | 0.005 | 0.000 | 0.005 | 0.001 | 0.002 | 0.001 | 0.003 | 0.000 | 0.000 | 325 | 7.01 |
| 24.8 | 0.000 | 0.000 | 0.039 | 0.000 | 0.001 | 0.000 | 0.001 | 0.000 | 0.000 | 0.000 | 0.000 | 0.000 | 0.000 | 146 | 3.16 |
| 25.0 | 0.000 | 0.000 | 0.001 | 0.000 | 0.000 | 0.000 | 0.000 | 0.000 | 0.000 | 0.000 | 0.000 | 0.000 | 0.000 | 41.5 | 0.895 |
| 25.2 | 0.000 | 0.000 | 0.000 | 0.000 | 0.000 | 0.000 | 0.000 | 0.000 | 0.000 | 0.000 | 0.000 | 0.000 | 0.000 | 14.2 | 0.289 |
| 25.4 | 0.012 | 0.003 | 0.000 | 0.000 | 0.000 | 0.000 | 0.000 | 0.000 | 0.000 | 0.000 | 0.000 | 0.000 | 0.000 | 26.1 | 0.503 |
| 25.6 | 0.061 | 0.017 | 0.000 | 0.000 | 0.000 | 0.000 | 0.000 | 0.000 | 0.000 | 0.000 | 0.000 | 0.000 | 0.000 | 44.7 | 0.859 |
| 25.8 | 0.052 | 0.015 | 0.000 | 0.000 | 0.000 | 0.000 | 0.000 | 0.000 | 0.000 | 0.000 | 0.000 | 0.000 | 0.000 | 42.1 | 0.811 |
| 26.0 | 0.007 | 0.002 | 0.000 | 0.000 | 0.000 | 0.000 | 0.000 | 0.000 | 0.000 | 0.000 | 0.000 | 0.000 | 0.000 | 21.5 | 0.414 |
| 26.6 | 0.000 | 0.000 | 0.000 | 0.000 | 0.000 | 0.000 | 0.000 | 0.000 | 0.000 | 0.000 | 0.000 | 0.000 | 0.000 | 8.35 | 0.161 |
| 26.8 | 0.013 | 0.003 | 0.000 | 0.000 | 0.000 | 0.000 | 0.000 | 0.000 | 0.000 | 0.000 | 0.000 | 0.000 | 0.000 | 26.6 | 0.514 |
| 27.0 | 0.064 | 0.015 | 0.000 | 0.000 | 0.000 | 0.000 | 0.000 | 0.000 | 0.000 | 0.000 | 0.000 | 0.000 | 0.000 | 46.2 | 0.892 |
| 27.2 | 0.053 | 0.013 | 0.000 | 0.000 | 0.000 | 0.000 | 0.000 | 0.000 | 0.000 | 0.000 | 0.000 | 0.000 | 0.000 | 43.4 | 0.837 |
| 27.4 | 0.007 | 0.002 | 0.000 | 0.000 | 0.000 | 0.000 | 0.000 | 0.000 | 0.000 | 0.000 | 0.000 | 0.000 | 0.000 | 22 | 0.424 |

The peaks at 1.5 keV are below. A peak's place in LAK is the energy that has the same share of the electrons above it.

| Phase | Binding energy (eV) | In LAK (eV) | Height (b/eV per atom) | Made of |
| --- | --- | --- | --- | --- |
| F1-1 | 0.7 ± 0.2 | 0.9 | 27 | Cr d 77%, F p 20% |
| F1-1 | 3.0 ± <0.1 | 3.0 | 213 | F p 79%, Ga d 13% |
| F1-1 | 7.0 ± <0.1 | 7.0 | 63.2 | Ga s 46%, F p 21%, O p 14% |
| F1-1 | 13.3 ± <0.1 | 13.3 | 1450 | Ga d 99% |
| F1-1 | 14.6 ± 0.5 | 15.1 | 43.4 | O s 99% |
| F1-1 | 19.7 ± 0.2 | 19.9 | 946 | Ca p 91% |
| F1-1 | 23.7 ± 0.6 | 24.3 | 1210 | F s 96% |
| F1-1 | 25.7 ± 0.3 | 26.0 | 46.8 | O s 98% |
| F1-1 | 27.1 ± 0.4 | 27.5 | 48.4 | O s 98% |

### CaGaF5, a competing phase

In r²SCAN, on a 6×6×4 mesh, the highest filled level is at -1.0708 eV. The settings and the last cycles are below, and then, as a sample of VASP's projections, those of the highest filled band at the first k-point. The atoms are 10 F, 2 Ca, 2 Ga, in that order.

```
ENCUT = 500
ISMEAR = 0
SIGMA = 0.03
METAGGA = R2SCAN
LORBIT = 1
RWIGS = 0.85 1.45 1.22

       N       E                     dE             d eps       ncg     rms          rms(c)
DAV:  11    -0.126542665705E+03   -0.14210E-04   -0.30167E-06  5452   0.195E-02    0.742E-03
DAV:  12    -0.126542656946E+03    0.87589E-05   -0.17753E-06  5452   0.150E-02
   1 F= -.12654266E+03 E0= -.12654266E+03  d E =-.590552E-27

band    58 # energy   -1.07080633 # occ.  2.00000000
ion      s     py     pz     px    dxy    dyz    dz2    dxz  x2-y2    tot
    1  0.000  0.097  0.003  0.010  0.000  0.000  0.000  0.000  0.000  0.110
    2  0.000  0.097  0.003  0.010  0.000  0.000  0.000  0.000  0.000  0.110
    3  0.000  0.097  0.003  0.010  0.000  0.000  0.000  0.000  0.000  0.110
    4  0.000  0.097  0.003  0.010  0.000  0.000  0.000  0.000  0.000  0.110
    5  0.000  0.000  0.000  0.000  0.000  0.000  0.000  0.000  0.000  0.000
    6  0.000  0.000  0.000  0.000  0.000  0.000  0.000  0.000  0.000  0.000
    7  0.000  0.001  0.018  0.075  0.000  0.000  0.000  0.000  0.000  0.093
    8  0.000  0.001  0.018  0.075  0.000  0.000  0.000  0.000  0.000  0.093
    9  0.000  0.001  0.018  0.075  0.000  0.000  0.000  0.000  0.000  0.093
   10  0.000  0.001  0.018  0.075  0.000  0.000  0.000  0.000  0.000  0.093
   11  0.000  0.000  0.000  0.000  0.000  0.000  0.000  0.000  0.000  0.000
   12  0.000  0.000  0.000  0.000  0.000  0.000  0.000  0.000  0.000  0.000
   13  0.000  0.000  0.000  0.000  0.000  0.000  0.000  0.000  0.000  0.001
   14  0.000  0.000  0.000  0.000  0.000  0.000  0.000  0.000  0.000  0.001
tot    0.000  0.391  0.081  0.340  0.001  0.000  0.000  0.000  0.001  0.814
```

In LAK, on a 6×6×4 mesh, the highest filled level is at -1.0628 eV. The settings and the last cycles are below, and then, as a sample of VASP's projections, those of the highest filled band at the first k-point. The atoms are 10 F, 2 Ca, 2 Ga, in that order.

```
ENCUT = 500
ISMEAR = 0
SIGMA = 0.03
METAGGA = LAK
LORBIT = 1
RWIGS = 0.85 1.45 1.22

       N       E                     dE             d eps       ncg     rms          rms(c)
DAV:  11    -0.423733651610E+02   -0.14260E-04   -0.22100E-06  5452   0.167E-02    0.366E-02
DAV:  12    -0.423733664817E+02   -0.13206E-05   -0.13041E-06  5380   0.109E-02
   1 F= -.42373366E+02 E0= -.42373366E+02  d E =-.198647E-37

band    58 # energy   -1.06284736 # occ.  2.00000000
ion      s     py     pz     px    dxy    dyz    dz2    dxz  x2-y2    tot
    1  0.000  0.096  0.003  0.010  0.000  0.000  0.000  0.000  0.000  0.109
    2  0.000  0.096  0.003  0.010  0.000  0.000  0.000  0.000  0.000  0.109
    3  0.000  0.096  0.003  0.010  0.000  0.000  0.000  0.000  0.000  0.109
    4  0.000  0.096  0.003  0.010  0.000  0.000  0.000  0.000  0.000  0.109
    5  0.000  0.000  0.000  0.000  0.000  0.000  0.000  0.000  0.000  0.000
    6  0.000  0.000  0.000  0.000  0.000  0.000  0.000  0.000  0.000  0.000
    7  0.000  0.001  0.018  0.075  0.000  0.000  0.000  0.000  0.000  0.094
    8  0.000  0.001  0.018  0.075  0.000  0.000  0.000  0.000  0.000  0.094
    9  0.000  0.001  0.018  0.075  0.000  0.000  0.000  0.000  0.000  0.094
   10  0.000  0.001  0.018  0.075  0.000  0.000  0.000  0.000  0.000  0.094
   11  0.000  0.000  0.000  0.000  0.000  0.000  0.000  0.000  0.000  0.000
   12  0.000  0.000  0.000  0.000  0.000  0.000  0.000  0.000  0.000  0.000
   13  0.000  0.000  0.000  0.000  0.000  0.000  0.000  0.000  0.000  0.001
   14  0.000  0.000  0.000  0.000  0.000  0.000  0.000  0.000  0.000  0.001
tot    0.000  0.387  0.082  0.341  0.001  0.000  0.000  0.000  0.001  0.813
```

The filled states of r²SCAN, per eV and atom, summed from VASP's projections with a Gaussian of standard deviation 0.15 eV, and the two spectra in barns per eV and atom, are below. Rows with next to no filled states are left out.

| Binding energy (eV) | F s | F p | Ca s | Ca p | Ca d | Ga s | Ga p | Ga d | At 1.5 keV | At 6 keV |
| --- | --- | --- | --- | --- | --- | --- | --- | --- | --- | --- |
| -0.4 | 0.000 | 0.002 | 0.000 | 0.000 | 0.000 | 0.000 | 0.000 | 0.000 | 6.12 | 0.0332 |
| -0.2 | 0.000 | 0.050 | 0.000 | 0.000 | 0.000 | 0.000 | 0.000 | 0.000 | 26.4 | 0.144 |
| 0.0 | 0.000 | 0.372 | 0.000 | 0.000 | 0.001 | 0.000 | 0.000 | 0.001 | 73.1 | 0.399 |
| 0.2 | 0.000 | 0.921 | 0.000 | 0.001 | 0.003 | 0.000 | 0.000 | 0.003 | 141 | 0.774 |
| 0.4 | 0.000 | 1.405 | 0.000 | 0.002 | 0.006 | 0.000 | 0.000 | 0.011 | 203 | 1.14 |
| 0.6 | 0.001 | 1.431 | 0.001 | 0.006 | 0.008 | 0.000 | 0.001 | 0.027 | 234 | 1.35 |
| 0.8 | 0.001 | 1.067 | 0.001 | 0.009 | 0.010 | 0.001 | 0.002 | 0.040 | 237 | 1.44 |
| 1.0 | 0.001 | 1.112 | 0.003 | 0.011 | 0.015 | 0.001 | 0.003 | 0.037 | 239 | 1.5 |
| 1.2 | 0.001 | 1.281 | 0.003 | 0.012 | 0.020 | 0.001 | 0.004 | 0.035 | 240 | 1.53 |
| 1.4 | 0.001 | 1.209 | 0.003 | 0.010 | 0.022 | 0.001 | 0.005 | 0.031 | 224 | 1.46 |
| 1.6 | 0.001 | 0.942 | 0.002 | 0.007 | 0.016 | 0.001 | 0.006 | 0.022 | 190 | 1.29 |
| 1.8 | 0.001 | 0.712 | 0.003 | 0.007 | 0.010 | 0.001 | 0.007 | 0.016 | 158 | 1.16 |
| 2.0 | 0.002 | 0.631 | 0.004 | 0.007 | 0.008 | 0.001 | 0.009 | 0.015 | 136 | 1.12 |
| 2.2 | 0.002 | 0.530 | 0.004 | 0.005 | 0.006 | 0.002 | 0.011 | 0.016 | 121 | 1.11 |
| 2.4 | 0.002 | 0.376 | 0.003 | 0.005 | 0.005 | 0.002 | 0.015 | 0.011 | 116 | 1.23 |
| 2.6 | 0.003 | 0.432 | 0.003 | 0.006 | 0.007 | 0.003 | 0.031 | 0.010 | 128 | 1.55 |
| 2.8 | 0.005 | 0.581 | 0.004 | 0.008 | 0.011 | 0.004 | 0.052 | 0.009 | 145 | 1.87 |
| 3.0 | 0.004 | 0.546 | 0.004 | 0.007 | 0.011 | 0.003 | 0.053 | 0.005 | 141 | 1.91 |
| 3.2 | 0.004 | 0.409 | 0.003 | 0.004 | 0.008 | 0.005 | 0.039 | 0.003 | 116 | 1.68 |
| 3.4 | 0.003 | 0.264 | 0.002 | 0.003 | 0.005 | 0.009 | 0.024 | 0.004 | 83.8 | 1.35 |
| 3.6 | 0.002 | 0.143 | 0.001 | 0.001 | 0.003 | 0.008 | 0.012 | 0.003 | 53 | 0.982 |
| 3.8 | 0.001 | 0.040 | 0.000 | 0.000 | 0.001 | 0.006 | 0.002 | 0.001 | 31.6 | 0.728 |
| 4.0 | 0.002 | 0.039 | 0.000 | 0.000 | 0.001 | 0.010 | 0.001 | 0.001 | 24.5 | 0.673 |
| 4.2 | 0.001 | 0.063 | 0.000 | 0.000 | 0.001 | 0.009 | 0.005 | 0.001 | 24.7 | 0.654 |
| 4.4 | 0.001 | 0.071 | 0.000 | 0.000 | 0.001 | 0.003 | 0.010 | 0.000 | 24.9 | 0.614 |
| 4.6 | 0.001 | 0.045 | 0.000 | 0.000 | 0.000 | 0.005 | 0.006 | 0.000 | 28.4 | 0.77 |
| 4.8 | 0.002 | 0.094 | 0.000 | 0.001 | 0.001 | 0.018 | 0.008 | 0.000 | 37.9 | 1.17 |
| 5.0 | 0.002 | 0.091 | 0.001 | 0.001 | 0.001 | 0.020 | 0.007 | 0.000 | 49.1 | 1.63 |
| 5.2 | 0.003 | 0.096 | 0.000 | 0.001 | 0.001 | 0.029 | 0.004 | 0.001 | 64.5 | 2.28 |
| 5.4 | 0.006 | 0.153 | 0.001 | 0.002 | 0.002 | 0.053 | 0.004 | 0.003 | 80.3 | 2.92 |
| 5.6 | 0.007 | 0.153 | 0.001 | 0.002 | 0.002 | 0.058 | 0.002 | 0.004 | 75.7 | 2.79 |
| 5.8 | 0.003 | 0.059 | 0.000 | 0.001 | 0.001 | 0.023 | 0.000 | 0.002 | 46.8 | 1.74 |
| 6.0 | 0.000 | 0.006 | 0.000 | 0.000 | 0.000 | 0.002 | 0.000 | 0.000 | 17.6 | 0.659 |
| 10.6 | 0.000 | 0.000 | 0.000 | 0.000 | 0.000 | 0.000 | 0.000 | 0.015 | 365 | 1.9 |
| 10.8 | 0.005 | 0.006 | 0.000 | 0.000 | 0.000 | 0.000 | 0.000 | 0.390 | 1280 | 6.65 |
| 11.0 | 0.020 | 0.034 | 0.000 | 0.002 | 0.000 | 0.000 | 0.000 | 2.261 | 2520 | 13.1 |
| 11.2 | 0.020 | 0.042 | 0.000 | 0.002 | 0.000 | 0.000 | 0.000 | 2.862 | 2820 | 14.6 |
| 11.4 | 0.006 | 0.021 | 0.000 | 0.001 | 0.000 | 0.000 | 0.000 | 0.990 | 1860 | 9.59 |
| 11.6 | 0.001 | 0.010 | 0.000 | 0.000 | 0.000 | 0.000 | 0.000 | 0.244 | 764 | 3.96 |
| 11.8 | 0.000 | 0.002 | 0.000 | 0.000 | 0.000 | 0.000 | 0.000 | 0.035 | 215 | 1.12 |
| 12.0 | 0.000 | 0.000 | 0.000 | 0.000 | 0.000 | 0.000 | 0.000 | 0.001 | 42.8 | 0.223 |
| 16.6 | 0.000 | 0.000 | 0.000 | 0.003 | 0.000 | 0.000 | 0.000 | 0.000 | 110 | 1.43 |
| 16.8 | 0.006 | 0.001 | 0.000 | 0.112 | 0.000 | 0.000 | 0.000 | 0.000 | 444 | 5.75 |
| 17.0 | 0.043 | 0.007 | 0.000 | 0.905 | 0.000 | 0.001 | 0.001 | 0.003 | 1020 | 13.2 |
| 17.2 | 0.063 | 0.011 | 0.000 | 1.711 | 0.000 | 0.001 | 0.001 | 0.004 | 1360 | 17.5 |
| 17.4 | 0.023 | 0.005 | 0.000 | 1.007 | 0.000 | 0.000 | 0.000 | 0.001 | 1070 | 13.6 |
| 17.6 | 0.002 | 0.001 | 0.000 | 0.180 | 0.000 | 0.000 | 0.000 | 0.000 | 493 | 6.28 |
| 17.8 | 0.000 | 0.000 | 0.000 | 0.007 | 0.000 | 0.000 | 0.000 | 0.000 | 134 | 1.7 |
| 20.4 | 0.001 | 0.000 | 0.000 | 0.000 | 0.000 | 0.000 | 0.000 | 0.000 | 69.7 | 1.47 |
| 20.6 | 0.049 | 0.000 | 0.000 | 0.000 | 0.000 | 0.000 | 0.001 | 0.001 | 301 | 6.32 |
| 20.8 | 0.440 | 0.001 | 0.001 | 0.004 | 0.002 | 0.001 | 0.006 | 0.007 | 770 | 16.1 |
| 21.0 | 0.975 | 0.001 | 0.001 | 0.028 | 0.003 | 0.003 | 0.011 | 0.019 | 1250 | 26 |
| 21.2 | 0.923 | 0.001 | 0.001 | 0.041 | 0.002 | 0.003 | 0.009 | 0.017 | 1450 | 30.3 |
| 21.4 | 0.936 | 0.001 | 0.001 | 0.026 | 0.002 | 0.004 | 0.009 | 0.011 | 1390 | 29.2 |
| 21.6 | 0.808 | 0.001 | 0.001 | 0.025 | 0.002 | 0.006 | 0.006 | 0.010 | 1120 | 23.5 |
| 21.8 | 0.348 | 0.000 | 0.000 | 0.016 | 0.000 | 0.004 | 0.002 | 0.005 | 714 | 15 |
| 22.0 | 0.118 | 0.000 | 0.000 | 0.004 | 0.000 | 0.001 | 0.001 | 0.001 | 473 | 10 |
| 22.2 | 0.335 | 0.000 | 0.000 | 0.004 | 0.000 | 0.004 | 0.005 | 0.001 | 504 | 10.8 |
| 22.4 | 0.495 | 0.000 | 0.000 | 0.005 | 0.000 | 0.009 | 0.004 | 0.003 | 537 | 11.5 |
| 22.6 | 0.221 | 0.000 | 0.000 | 0.003 | 0.000 | 0.005 | 0.001 | 0.002 | 370 | 7.96 |
| 22.8 | 0.024 | 0.000 | 0.000 | 0.000 | 0.000 | 0.001 | 0.000 | 0.000 | 150 | 3.24 |
| 23.0 | 0.001 | 0.000 | 0.000 | 0.000 | 0.000 | 0.000 | 0.000 | 0.000 | 35 | 0.756 |

The peaks at 1.5 keV are below. A peak's place in LAK is the energy that has the same share of the electrons above it.

| Phase | Binding energy (eV) | In LAK (eV) | Height (b/eV per atom) | Made of |
| --- | --- | --- | --- | --- |
| CaGaF5 | 1.1 ± <0.1 | 1.1 | 241 | F p 73%, Ga d 21% |
| CaGaF5 | 2.9 ± <0.1 | 2.9 | 146 | F p 52%, Ga p 28% |
| CaGaF5 | 5.5 ± <0.1 | 5.5 | 81.6 | Ga s 57%, F p 23% |
| CaGaF5 | 11.1 ± <0.1 | 11.1 | 2860 | Ga d 99% |
| CaGaF5 | 17.2 ± 0.2 | 17.4 | 1360 | Ca p 95% |
| CaGaF5 | 21.2 ± 0.6 | 21.8 | 1450 | F s 95% |
| CaGaF5 | 22.3 ± 0.6 | 22.9 | 542 | F s 97% |

### CrF3, a competing phase

In r²SCAN+U, on a 8×7×6 mesh, the highest filled level is at 1.1986 eV. The settings and the last cycles are below, and then, as a sample of VASP's projections, those of the highest filled band of spin up at the first k-point. The atoms are 6 F, 2 Cr, in that order.

```
ENCUT = 500
ISMEAR = 0
SIGMA = 0.03
ISPIN = 2
LDAU = True
LDAUL = -1 2
LDAUU = 0.0 2.2
METAGGA = R2SCAN
LORBIT = 1
RWIGS = 0.85 1.39

       N       E                     dE             d eps       ncg     rms          rms(c)
DAV:  15    -0.752341071380E+02   -0.62750E-05   -0.95543E-05 45660   0.121E-01    0.464E-02
DAV:  16    -0.752341027198E+02    0.44182E-05   -0.15709E-05 24056   0.842E-02
   1 F= -.75234103E+02 E0= -.75234103E+02  d E =-.688385E-78  mag=     6.0000

band    38 # energy    1.19856922 # occ.  1.00000000
ion      s     py     pz     px    dxy    dyz    dz2    dxz  x2-y2  fy3x2   fxyz   fyz2    fz3   fxz2   fzx2    fx3    tot
    1  0.000  0.014  0.020  0.000  0.000  0.000  0.000  0.000  0.000  0.000  0.000  0.000  0.000  0.000  0.000  0.000  0.034
    2  0.000  0.003  0.020  0.010  0.000  0.000  0.000  0.000  0.000  0.000  0.000  0.000  0.000  0.000  0.000  0.000  0.034
    3  0.000  0.003  0.020  0.010  0.000  0.000  0.000  0.000  0.000  0.000  0.000  0.000  0.000  0.000  0.000  0.000  0.034
    4  0.000  0.014  0.020  0.000  0.000  0.000  0.000  0.000  0.000  0.000  0.000  0.000  0.000  0.000  0.000  0.000  0.034
    5  0.000  0.003  0.020  0.010  0.000  0.000  0.000  0.000  0.000  0.000  0.000  0.000  0.000  0.000  0.000  0.000  0.034
    6  0.000  0.003  0.020  0.010  0.000  0.000  0.000  0.000  0.000  0.000  0.000  0.000  0.000  0.000  0.000  0.000  0.034
    7  0.000  0.000  0.000  0.000  0.000  0.000  0.368  0.000  0.000  0.000  0.000  0.000  0.000  0.000  0.000  0.000  0.368
    8  0.000  0.000  0.000  0.000  0.000  0.000  0.368  0.000  0.000  0.000  0.000  0.000  0.000  0.000  0.000  0.000  0.368
tot    0.000  0.041  0.122  0.041  0.000  0.000  0.735  0.000  0.000  0.000  0.000  0.000  0.000  0.000  0.000  0.000  0.939
```

In LAK+U, on a 8×7×6 mesh, the highest filled level is at 1.0559 eV. The settings and the last cycles are below, and then, as a sample of VASP's projections, those of the highest filled band of spin up at the first k-point. The atoms are 6 F, 2 Cr, in that order.

```
ENCUT = 500
ISMEAR = 0
SIGMA = 0.03
ISPIN = 2
LDAU = True
LDAUL = -1 2
LDAUU = 0.0 2.2
METAGGA = LAK
LORBIT = 1
RWIGS = 0.85 1.39

       N       E                     dE             d eps       ncg     rms          rms(c)
DAV:  18    -0.374684624773E+02   -0.17945E-04   -0.22497E-05 26310   0.888E-02    0.632E-03
DAV:  19    -0.374684662912E+02   -0.38139E-05   -0.61469E-06 21514   0.612E-02
   1 F= -.37468466E+02 E0= -.37468466E+02  d E =-.188222E-13  mag=     6.0000

band    38 # energy    1.05585662 # occ.  1.00000000
ion      s     py     pz     px    dxy    dyz    dz2    dxz  x2-y2  fy3x2   fxyz   fyz2    fz3   fxz2   fzx2    fx3    tot
    1  0.000  0.014  0.021  0.000  0.000  0.000  0.000  0.000  0.000  0.000  0.000  0.000  0.000  0.000  0.000  0.000  0.035
    2  0.000  0.004  0.021  0.010  0.000  0.000  0.000  0.000  0.000  0.000  0.000  0.000  0.000  0.000  0.000  0.000  0.035
    3  0.000  0.004  0.021  0.010  0.000  0.000  0.000  0.000  0.000  0.000  0.000  0.000  0.000  0.000  0.000  0.000  0.035
    4  0.000  0.014  0.021  0.000  0.000  0.000  0.000  0.000  0.000  0.000  0.000  0.000  0.000  0.000  0.000  0.000  0.035
    5  0.000  0.003  0.021  0.010  0.000  0.000  0.000  0.000  0.000  0.000  0.000  0.000  0.000  0.000  0.000  0.000  0.035
    6  0.000  0.003  0.021  0.010  0.000  0.000  0.000  0.000  0.000  0.000  0.000  0.000  0.000  0.000  0.000  0.000  0.035
    7  0.000  0.000  0.000  0.000  0.000  0.000  0.363  0.000  0.000  0.000  0.000  0.000  0.000  0.000  0.000  0.000  0.363
    8  0.000  0.000  0.000  0.000  0.000  0.000  0.363  0.000  0.000  0.000  0.000  0.000  0.000  0.000  0.000  0.000  0.363
tot    0.000  0.042  0.125  0.042  0.000  0.000  0.726  0.000  0.000  0.000  0.000  0.000  0.000  0.000  0.000  0.000  0.935
```

The filled states of r²SCAN+U, per eV and atom, summed from VASP's projections with a Gaussian of standard deviation 0.15 eV, and the two spectra in barns per eV and atom, are below. Rows with next to no filled states are left out.

| Binding energy (eV) | F s | F p | Cr s | Cr p | Cr d | Cr f | At 1.5 keV | At 6 keV |
| --- | --- | --- | --- | --- | --- | --- | --- | --- |
| -0.4 | 0.000 | 0.000 | 0.000 | 0.000 | 0.001 | 0.000 | 6.64 | 0.0276 |
| -0.2 | 0.000 | 0.013 | 0.000 | 0.000 | 0.038 | 0.000 | 26.3 | 0.111 |
| 0.0 | 0.000 | 0.090 | 0.000 | 0.000 | 0.256 | 0.000 | 63.3 | 0.272 |
| 0.2 | 0.001 | 0.173 | 0.001 | 0.001 | 0.494 | 0.001 | 99.7 | 0.436 |
| 0.4 | 0.001 | 0.174 | 0.001 | 0.002 | 0.516 | 0.002 | 115 | 0.514 |
| 0.6 | 0.001 | 0.147 | 0.001 | 0.003 | 0.474 | 0.002 | 109 | 0.491 |
| 0.8 | 0.001 | 0.116 | 0.001 | 0.002 | 0.402 | 0.002 | 89 | 0.399 |
| 1.0 | 0.000 | 0.067 | 0.000 | 0.001 | 0.256 | 0.001 | 62.3 | 0.272 |
| 1.2 | 0.000 | 0.030 | 0.000 | 0.001 | 0.149 | 0.001 | 37.1 | 0.156 |
| 1.4 | 0.000 | 0.010 | 0.000 | 0.000 | 0.070 | 0.000 | 19 | 0.0779 |
| 1.6 | 0.000 | 0.002 | 0.000 | 0.000 | 0.015 | 0.000 | 11.6 | 0.0556 |
| 1.8 | 0.000 | 0.023 | 0.000 | 0.000 | 0.001 | 0.000 | 25.4 | 0.151 |
| 2.0 | 0.000 | 0.289 | 0.001 | 0.001 | 0.004 | 0.004 | 74.9 | 0.462 |
| 2.2 | 0.001 | 1.032 | 0.002 | 0.006 | 0.020 | 0.016 | 152 | 0.948 |
| 2.4 | 0.002 | 1.580 | 0.004 | 0.012 | 0.044 | 0.029 | 211 | 1.34 |
| 2.6 | 0.003 | 1.432 | 0.004 | 0.014 | 0.059 | 0.030 | 216 | 1.4 |
| 2.8 | 0.003 | 1.004 | 0.003 | 0.013 | 0.059 | 0.022 | 186 | 1.24 |
| 3.0 | 0.003 | 0.810 | 0.002 | 0.014 | 0.062 | 0.018 | 154 | 1.06 |
| 3.2 | 0.003 | 0.702 | 0.002 | 0.014 | 0.067 | 0.016 | 133 | 0.923 |
| 3.4 | 0.003 | 0.577 | 0.002 | 0.012 | 0.078 | 0.013 | 118 | 0.825 |
| 3.6 | 0.002 | 0.518 | 0.002 | 0.011 | 0.099 | 0.012 | 111 | 0.775 |
| 3.8 | 0.002 | 0.485 | 0.002 | 0.013 | 0.109 | 0.011 | 114 | 0.819 |
| 4.0 | 0.002 | 0.535 | 0.003 | 0.024 | 0.113 | 0.013 | 129 | 0.999 |
| 4.2 | 0.002 | 0.652 | 0.004 | 0.046 | 0.117 | 0.016 | 156 | 1.3 |
| 4.4 | 0.003 | 0.796 | 0.006 | 0.070 | 0.123 | 0.018 | 183 | 1.61 |
| 4.6 | 0.003 | 0.858 | 0.008 | 0.076 | 0.137 | 0.017 | 197 | 1.78 |
| 4.8 | 0.002 | 0.786 | 0.010 | 0.066 | 0.149 | 0.013 | 193 | 1.78 |
| 5.0 | 0.002 | 0.694 | 0.012 | 0.051 | 0.171 | 0.009 | 182 | 1.74 |
| 5.2 | 0.001 | 0.636 | 0.016 | 0.036 | 0.195 | 0.006 | 175 | 1.86 |
| 5.4 | 0.001 | 0.630 | 0.033 | 0.029 | 0.202 | 0.004 | 175 | 2.28 |
| 5.6 | 0.002 | 0.624 | 0.063 | 0.020 | 0.174 | 0.003 | 168 | 2.73 |
| 5.8 | 0.002 | 0.463 | 0.074 | 0.010 | 0.103 | 0.002 | 137 | 2.63 |
| 6.0 | 0.001 | 0.237 | 0.046 | 0.004 | 0.050 | 0.001 | 85.8 | 1.83 |
| 6.2 | 0.000 | 0.051 | 0.011 | 0.001 | 0.010 | 0.000 | 37.5 | 0.853 |
| 6.4 | 0.000 | 0.003 | 0.001 | 0.000 | 0.001 | 0.000 | 10.6 | 0.251 |
| 22.4 | 0.001 | 0.000 | 0.000 | 0.000 | 0.000 | 0.000 | 78.5 | 1.66 |
| 22.6 | 0.034 | 0.000 | 0.000 | 0.001 | 0.001 | 0.001 | 412 | 8.71 |
| 22.8 | 0.519 | 0.001 | 0.000 | 0.019 | 0.011 | 0.008 | 1240 | 26.3 |
| 23.0 | 1.910 | 0.003 | 0.003 | 0.060 | 0.051 | 0.026 | 2190 | 46.4 |
| 23.2 | 1.949 | 0.003 | 0.011 | 0.049 | 0.061 | 0.021 | 2370 | 50.2 |
| 23.4 | 0.938 | 0.002 | 0.022 | 0.017 | 0.023 | 0.007 | 1710 | 36.6 |
| 23.6 | 0.518 | 0.001 | 0.023 | 0.006 | 0.007 | 0.003 | 969 | 20.8 |
| 23.8 | 0.233 | 0.000 | 0.013 | 0.002 | 0.001 | 0.001 | 470 | 10.2 |
| 24.0 | 0.058 | 0.000 | 0.004 | 0.000 | 0.000 | 0.000 | 185 | 4.04 |
| 24.2 | 0.005 | 0.000 | 0.000 | 0.000 | 0.000 | 0.000 | 52.4 | 1.15 |

The peaks at 1.5 keV are below. A peak's place in LAK is the energy that has the same share of the electrons above it.

| Phase | Binding energy (eV) | In LAK (eV) | Height (b/eV per atom) | Made of |
| --- | --- | --- | --- | --- |
| CrF3 | 0.4 ± <0.1 | 0.4 | 115 | Cr d 77%, F p 20% |
| CrF3 | 2.5 ± 0.2 | 2.3 | 220 | F p 90% |
| CrF3 | 4.6 ± 0.2 | 4.4 | 197 | F p 60%, Cr p 22%, Cr d 13% |
| CrF3 | 23.1 ± 0.4 | 23.5 | 2410 | F s 98% |

### CaF2, a competing phase

In r²SCAN, on a 9×9×9 mesh, the highest filled level is at 0.6296 eV. The settings and the last cycles are below, and then, as a sample of VASP's projections, those of the highest filled band at the first k-point. The atoms are 2 F, 1 Ca, in that order.

```
ENCUT = 500
ISMEAR = 0
SIGMA = 0.03
METAGGA = R2SCAN
LORBIT = 1
RWIGS = 0.85 1.45

       N       E                     dE             d eps       ncg     rms          rms(c)
DAV:   6    -0.309323965713E+02   -0.59013E-05   -0.95190E-06  2320   0.335E-02    0.976E-03
DAV:   7    -0.309323948264E+02    0.17448E-05   -0.46877E-06  1360   0.330E-02
   1 F= -.30932395E+02 E0= -.30932395E+02  d E =-.104496E-36

band    12 # energy    0.38476482 # occ.  2.00000000
ion      s     py     pz     px    dxy    dyz    dz2    dxz  x2-y2    tot
    1  0.000  0.119  0.066  0.211  0.000  0.000  0.000  0.000  0.000  0.396
    2  0.000  0.119  0.066  0.211  0.000  0.000  0.000  0.000  0.000  0.396
    3  0.000  0.004  0.002  0.006  0.000  0.000  0.000  0.000  0.000  0.012
tot    0.000  0.242  0.135  0.428  0.000  0.000  0.000  0.000  0.000  0.804
```

In LAK, on a 9×9×9 mesh, the highest filled level is at 0.6464 eV. The settings and the last cycles are below, and then, as a sample of VASP's projections, those of the highest filled band at the first k-point. The atoms are 2 F, 1 Ca, in that order.

```
ENCUT = 500
ISMEAR = 0
SIGMA = 0.03
METAGGA = LAK
LORBIT = 1
RWIGS = 0.85 1.45

       N       E                     dE             d eps       ncg     rms          rms(c)
DAV:   7    -0.185770268829E+02    0.55417E-05   -0.36630E-06  1496   0.299E-02    0.597E-03
DAV:   8    -0.185770277384E+02   -0.85548E-06   -0.10047E-06  1200   0.117E-02
   1 F= -.18577028E+02 E0= -.18577028E+02  d E =-.419144E-51

band    12 # energy    0.39763716 # occ.  2.00000000
ion      s     py     pz     px    dxy    dyz    dz2    dxz  x2-y2    tot
    1  0.000  0.066  0.264  0.066  0.000  0.000  0.000  0.000  0.000  0.396
    2  0.000  0.066  0.264  0.066  0.000  0.000  0.000  0.000  0.000  0.396
    3  0.000  0.002  0.008  0.002  0.000  0.000  0.000  0.000  0.000  0.012
tot    0.000  0.133  0.536  0.134  0.000  0.000  0.000  0.000  0.000  0.804
```

The filled states of r²SCAN, per eV and atom, summed from VASP's projections with a Gaussian of standard deviation 0.15 eV, and the two spectra in barns per eV and atom, are below. Rows with next to no filled states are left out.

| Binding energy (eV) | F s | F p | Ca s | Ca p | Ca d | At 1.5 keV | At 6 keV |
| --- | --- | --- | --- | --- | --- | --- | --- |
| -0.4 | 0.000 | 0.002 | 0.000 | 0.000 | 0.000 | 7.3 | 0.0411 |
| -0.2 | 0.000 | 0.051 | 0.000 | 0.000 | 0.000 | 34.7 | 0.197 |
| 0.0 | 0.000 | 0.449 | 0.000 | 0.002 | 0.006 | 102 | 0.589 |
| 0.2 | 0.001 | 1.467 | 0.001 | 0.013 | 0.027 | 190 | 1.12 |
| 0.4 | 0.001 | 1.843 | 0.001 | 0.021 | 0.037 | 239 | 1.44 |
| 0.6 | 0.001 | 1.405 | 0.002 | 0.021 | 0.028 | 227 | 1.42 |
| 0.8 | 0.002 | 1.102 | 0.003 | 0.022 | 0.023 | 192 | 1.27 |
| 1.0 | 0.002 | 0.923 | 0.004 | 0.019 | 0.021 | 166 | 1.18 |
| 1.2 | 0.002 | 0.807 | 0.007 | 0.016 | 0.024 | 163 | 1.26 |
| 1.4 | 0.002 | 1.031 | 0.012 | 0.021 | 0.037 | 185 | 1.5 |
| 1.6 | 0.002 | 1.245 | 0.015 | 0.030 | 0.050 | 219 | 1.8 |
| 1.8 | 0.002 | 1.486 | 0.018 | 0.041 | 0.066 | 235 | 1.95 |
| 2.0 | 0.001 | 1.334 | 0.016 | 0.037 | 0.069 | 209 | 1.78 |
| 2.2 | 0.001 | 0.745 | 0.016 | 0.019 | 0.036 | 146 | 1.35 |
| 2.4 | 0.000 | 0.323 | 0.014 | 0.006 | 0.011 | 82.1 | 0.872 |
| 2.6 | 0.000 | 0.153 | 0.008 | 0.002 | 0.005 | 39.4 | 0.484 |
| 2.8 | 0.000 | 0.044 | 0.003 | 0.000 | 0.002 | 15.9 | 0.214 |
| 3.0 | 0.000 | 0.004 | 0.000 | 0.000 | 0.000 | 4.76 | 0.0672 |
| 16.2 | 0.000 | 0.000 | 0.000 | 0.003 | 0.000 | 83.7 | 1.13 |
| 16.4 | 0.009 | 0.000 | 0.000 | 0.079 | 0.000 | 362 | 4.86 |
| 16.6 | 0.062 | 0.001 | 0.000 | 0.605 | 0.000 | 990 | 13.2 |
| 16.8 | 0.133 | 0.004 | 0.000 | 1.557 | 0.001 | 1860 | 24.4 |
| 17.0 | 0.101 | 0.009 | 0.000 | 2.364 | 0.001 | 2570 | 33.1 |
| 17.2 | 0.040 | 0.014 | 0.000 | 3.092 | 0.000 | 2560 | 32.5 |
| 17.4 | 0.007 | 0.007 | 0.000 | 1.346 | 0.000 | 1670 | 21 |
| 17.6 | 0.000 | 0.001 | 0.000 | 0.124 | 0.000 | 651 | 8.16 |
| 17.8 | 0.000 | 0.000 | 0.000 | 0.002 | 0.000 | 145 | 1.82 |
| 20.0 | 0.005 | 0.000 | 0.000 | 0.000 | 0.000 | 70.4 | 1.49 |
| 20.2 | 0.074 | 0.000 | 0.000 | 0.000 | 0.000 | 263 | 5.56 |
| 20.4 | 0.357 | 0.000 | 0.000 | 0.004 | 0.002 | 649 | 13.7 |
| 20.6 | 0.791 | 0.000 | 0.001 | 0.020 | 0.007 | 1130 | 23.7 |
| 20.8 | 0.999 | 0.000 | 0.001 | 0.046 | 0.008 | 1530 | 32 |
| 21.0 | 1.128 | 0.000 | 0.004 | 0.097 | 0.006 | 1740 | 36.2 |
| 21.2 | 1.272 | 0.000 | 0.006 | 0.133 | 0.003 | 1570 | 32.5 |
| 21.4 | 0.486 | 0.000 | 0.003 | 0.055 | 0.001 | 965 | 19.9 |
| 21.6 | 0.046 | 0.000 | 0.000 | 0.006 | 0.000 | 363 | 7.48 |
| 21.8 | 0.001 | 0.000 | 0.000 | 0.000 | 0.000 | 79.3 | 1.63 |

The peaks at 1.5 keV are below. A peak's place in LAK is the energy that has the same share of the electrons above it.

| Phase | Binding energy (eV) | In LAK (eV) | Height (b/eV per atom) | Made of |
| --- | --- | --- | --- | --- |
| CaF2 | 0.4 ± <0.1 | 0.4 | 239 | F p 94% |
| CaF2 | 1.8 ± <0.1 | 1.8 | 235 | F p 83% |
| CaF2 | 17.1 ± 0.2 | 17.3 | 2690 | Ca p 96% |
| CaF2 | 21.0 ± 0.6 | 21.6 | 1740 | F s 94% |

### O2, a competing phase

In r²SCAN, on a 8×7×3 mesh, the highest filled level is at -2.1499 eV. The settings and the last cycles are below, and then, as a sample of VASP's projections, those of the highest filled band of spin up at the first k-point. The atoms are 8 O, in that order.

```
ENCUT = 500
ISMEAR = 0
SIGMA = 0.03
ISPIN = 2
METAGGA = R2SCAN
LORBIT = 1
RWIGS = 0.85

       N       E                     dE             d eps       ncg     rms          rms(c)
DAV:  15    -0.482742889443E+02   -0.24357E-04   -0.23884E-05  8608   0.421E-02    0.678E-03
DAV:  16    -0.482742905051E+02   -0.15608E-05   -0.49767E-06  6196   0.186E-02
   1 F= -.48274291E+02 E0= -.48274291E+02  d E =-.127159E-16  mag=     8.0000

band    28 # energy   -2.14989176 # occ.  1.00000000
ion      s     py     pz     px    dxy    dyz    dz2    dxz  x2-y2    tot
    1  0.000  0.100  0.000  0.000  0.001  0.001  0.000  0.000  0.000  0.101
    2  0.000  0.099  0.000  0.000  0.001  0.001  0.000  0.000  0.000  0.101
    3  0.000  0.099  0.000  0.000  0.001  0.001  0.000  0.000  0.000  0.100
    4  0.000  0.099  0.000  0.000  0.001  0.001  0.000  0.000  0.000  0.101
    5  0.000  0.099  0.000  0.000  0.001  0.001  0.000  0.000  0.000  0.100
    6  0.000  0.099  0.000  0.000  0.001  0.001  0.000  0.000  0.000  0.101
    7  0.000  0.100  0.000  0.000  0.001  0.001  0.000  0.000  0.000  0.101
    8  0.000  0.099  0.000  0.000  0.001  0.001  0.000  0.000  0.000  0.101
tot    0.000  0.795  0.000  0.000  0.006  0.004  0.000  0.000  0.000  0.805
```

In LAK, on a 8×7×3 mesh, the highest filled level is at -2.2249 eV. The settings and the last cycles are below, and then, as a sample of VASP's projections, those of the highest filled band of spin up at the first k-point. The atoms are 8 O, in that order.

```
ENCUT = 500
ISMEAR = 0
SIGMA = 0.03
ISPIN = 2
METAGGA = LAK
LORBIT = 1
RWIGS = 0.85

       N       E                     dE             d eps       ncg     rms          rms(c)
DAV:  18    -0.385594287846E+02    0.16603E-04   -0.17762E-06  5776   0.149E-02    0.266E-03
DAV:  19    -0.385594325123E+02   -0.37277E-05   -0.45428E-07  5280   0.101E-02
   1 F= -.38559433E+02 E0= -.38559433E+02  d E =-.108097E-21  mag=     8.0000

band    28 # energy   -2.22490025 # occ.  1.00000000
ion      s     py     pz     px    dxy    dyz    dz2    dxz  x2-y2    tot
    1  0.000  0.100  0.000  0.000  0.001  0.001  0.000  0.000  0.000  0.101
    2  0.000  0.100  0.000  0.000  0.001  0.001  0.000  0.000  0.000  0.101
    3  0.000  0.099  0.000  0.000  0.001  0.001  0.000  0.000  0.000  0.100
    4  0.000  0.099  0.000  0.000  0.001  0.001  0.000  0.000  0.000  0.100
    5  0.000  0.099  0.000  0.000  0.001  0.001  0.000  0.000  0.000  0.100
    6  0.000  0.099  0.000  0.000  0.001  0.001  0.000  0.000  0.000  0.100
    7  0.000  0.100  0.000  0.000  0.001  0.001  0.000  0.000  0.000  0.101
    8  0.000  0.100  0.000  0.000  0.001  0.001  0.000  0.000  0.000  0.101
tot    0.000  0.795  0.000  0.000  0.006  0.004  0.000  0.000  0.000  0.805
```

The filled states of r²SCAN, per eV and atom, summed from VASP's projections with a Gaussian of standard deviation 0.15 eV, and the two spectra in barns per eV and atom, are below. Rows with next to no filled states are left out.

| Binding energy (eV) | O s | O p | O d | At 1.5 keV | At 6 keV |
| --- | --- | --- | --- | --- | --- |
| -0.4 | 0.000 | 0.002 | 0.000 | 4.3 | 0.0211 |
| -0.2 | 0.000 | 0.064 | 0.001 | 18 | 0.0886 |
| 0.0 | 0.000 | 0.510 | 0.006 | 45 | 0.222 |
| 0.2 | 0.000 | 1.120 | 0.014 | 70.4 | 0.348 |
| 0.4 | 0.001 | 1.052 | 0.014 | 73.9 | 0.367 |
| 0.6 | 0.001 | 0.723 | 0.010 | 55.5 | 0.278 |
| 0.8 | 0.000 | 0.285 | 0.004 | 30 | 0.151 |
| 1.0 | 0.000 | 0.044 | 0.001 | 11.1 | 0.0563 |
| 1.2 | 0.000 | 0.003 | 0.000 | 2.69 | 0.0136 |
| 3.8 | 0.000 | 0.004 | 0.000 | 4.38 | 0.023 |
| 4.0 | 0.000 | 0.081 | 0.002 | 16.4 | 0.0871 |
| 4.2 | 0.001 | 0.451 | 0.011 | 37.3 | 0.203 |
| 4.4 | 0.003 | 0.836 | 0.020 | 54.7 | 0.307 |
| 4.6 | 0.004 | 0.690 | 0.016 | 57.2 | 0.342 |
| 4.8 | 0.005 | 0.495 | 0.011 | 51.4 | 0.335 |
| 5.0 | 0.008 | 0.535 | 0.012 | 44 | 0.309 |
| 5.2 | 0.005 | 0.339 | 0.008 | 33.6 | 0.264 |
| 5.4 | 0.003 | 0.091 | 0.002 | 30.8 | 0.333 |
| 5.6 | 0.020 | 0.172 | 0.003 | 50.5 | 0.673 |
| 5.8 | 0.058 | 0.493 | 0.007 | 79.2 | 1.09 |
| 6.0 | 0.057 | 0.507 | 0.008 | 86.6 | 1.19 |
| 6.2 | 0.035 | 0.331 | 0.005 | 72.7 | 0.973 |
| 6.4 | 0.021 | 0.230 | 0.004 | 69.1 | 0.863 |
| 6.6 | 0.033 | 0.509 | 0.009 | 97.7 | 1.11 |
| 6.8 | 0.066 | 1.291 | 0.023 | 134 | 1.41 |
| 7.0 | 0.046 | 1.319 | 0.024 | 133 | 1.3 |
| 7.2 | 0.017 | 0.810 | 0.015 | 101 | 0.89 |
| 7.4 | 0.010 | 0.619 | 0.011 | 73.1 | 0.583 |
| 7.6 | 0.011 | 0.683 | 0.012 | 56 | 0.429 |
| 7.8 | 0.006 | 0.347 | 0.006 | 35.4 | 0.271 |
| 8.0 | 0.001 | 0.044 | 0.001 | 14.6 | 0.113 |
| 8.2 | 0.000 | 0.001 | 0.000 | 3.59 | 0.0278 |
| 12.0 | 0.020 | 0.003 | 0.000 | 127 | 2.47 |
| 12.2 | 0.254 | 0.038 | 0.002 | 344 | 6.67 |
| 12.4 | 0.717 | 0.107 | 0.005 | 534 | 10.3 |
| 12.6 | 0.543 | 0.082 | 0.004 | 482 | 9.34 |
| 12.8 | 0.139 | 0.021 | 0.001 | 257 | 4.99 |
| 13.0 | 0.011 | 0.002 | 0.000 | 82.3 | 1.6 |
| 14.4 | 0.014 | 0.002 | 0.000 | 121 | 2.35 |
| 14.6 | 0.228 | 0.028 | 0.002 | 348 | 6.76 |
| 14.8 | 0.767 | 0.095 | 0.008 | 563 | 10.9 |
| 15.0 | 0.606 | 0.076 | 0.007 | 517 | 10 |
| 15.2 | 0.130 | 0.016 | 0.001 | 272 | 5.28 |
| 15.4 | 0.007 | 0.001 | 0.000 | 82.4 | 1.6 |
| 25.4 | 0.001 | 0.000 | 0.000 | 53.5 | 1.03 |
| 25.6 | 0.049 | 0.014 | 0.002 | 226 | 4.34 |
| 25.8 | 0.511 | 0.144 | 0.020 | 518 | 9.96 |
| 26.0 | 0.955 | 0.270 | 0.037 | 648 | 12.5 |
| 26.2 | 0.331 | 0.093 | 0.013 | 443 | 8.53 |
| 26.4 | 0.022 | 0.006 | 0.001 | 166 | 3.19 |
| 26.8 | 0.001 | 0.000 | 0.000 | 57 | 1.1 |
| 27.0 | 0.047 | 0.011 | 0.001 | 228 | 4.4 |
| 27.2 | 0.514 | 0.122 | 0.016 | 530 | 10.2 |
| 27.4 | 0.998 | 0.236 | 0.031 | 672 | 13 |
| 27.6 | 0.354 | 0.083 | 0.011 | 464 | 8.95 |
| 27.8 | 0.023 | 0.005 | 0.001 | 175 | 3.38 |

The peaks at 1.5 keV are below. A peak's place in LAK is the energy that has the same share of the electrons above it.

| Phase | Binding energy (eV) | In LAK (eV) | Height (b/eV per atom) | Made of |
| --- | --- | --- | --- | --- |
| O2 | 0.3 ± <0.1 | 0.3 | 75.5 | O p 99% |
| O2 | 4.5 ± <0.1 | 4.5 | 57.8 | O p 94% |
| O2 | 5.9 ± 0.1 | 5.8 | 86.6 | O s 60%, O p 40% |
| O2 | 6.9 ± 0.1 | 7.0 | 140 | O p 64%, O s 36% |
| O2 | 12.5 ± 0.3 | 12.8 | 542 | O s 99% |
| O2 | 14.9 ± 0.5 | 15.4 | 579 | O s 99% |
| O2 | 26.0 ± 0.3 | 26.3 | 648 | O s 98% |
| O2 | 27.4 ± 0.5 | 27.9 | 672 | O s 98% |

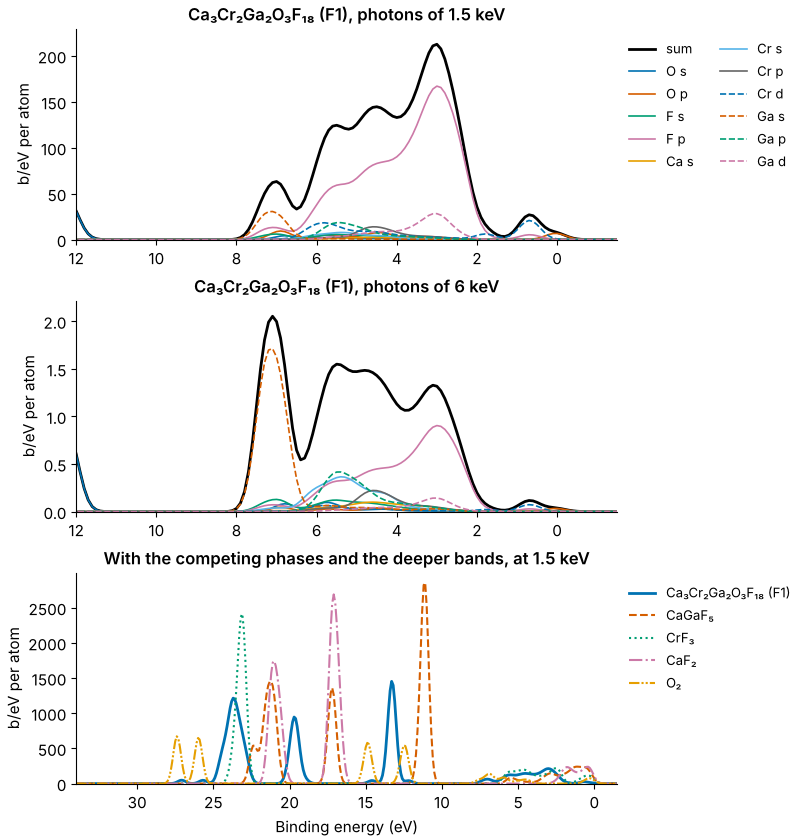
The valence photoemission of Ca3Cr2Ga2O3F18 (F1) in r²SCAN+U without spin–orbit coupling, by orbital at two photon energies, and beside its competing phases. Each crystal's energies are counted from its own valence top, or Fermi level if it has no gap, and lines are drawn 0.6 eV wide. The first two panels are scaled to the upper band, so a deeper peak may run off them.

### Wall times

Each is the whole time from the start to the converged result. Like runs can differ several times over from one machine to another.

```
VASP, r²SCAN+U, valence states, Ca3Cr2Ga2O3F18 (F1-1), 56 atoms, 500 eV, 4×3×3 k-points: 89.4 min on 16 virtual CPU cores (AMD EPYC)
VASP, LAK+U, valence states, Ca3Cr2Ga2O3F18 (F1-1), 56 atoms, 500 eV, 4×3×3 k-points: 125.3 min on 16 virtual CPU cores (Intel(R) Xeon(R) Processor @ 2.80GHz)
VASP, r²SCAN, valence states, CaGaF5, 14 atoms, 500 eV, 6×6×4 k-points: 1.4 min on 16 virtual CPU cores (AMD EPYC)
VASP, LAK, valence states, CaGaF5, 14 atoms, 500 eV, 6×6×4 k-points: 2.7 min on 16 virtual CPU cores (AMD EPYC)
VASP, r²SCAN+U, valence states, CrF3, 8 atoms, 500 eV, 8×7×6 k-points: 5.2 min on 16 virtual CPU cores (AMD EPYC)
VASP, LAK+U, valence states, CrF3, 8 atoms, 500 eV, 8×7×6 k-points: 4.6 min on 16 virtual CPU cores (AMD EPYC)
VASP, r²SCAN, valence states, CaF2, 3 atoms, 500 eV, 9×9×9 k-points: 0.53 min on 16 virtual CPU cores (Intel(R) Xeon(R) Processor @ 2.80GHz)
VASP, LAK, valence states, CaF2, 3 atoms, 500 eV, 9×9×9 k-points: 0.28 min on 16 virtual CPU cores (Intel(R) Xeon(R) Processor)
VASP, r²SCAN, valence states, O2, 8 atoms, 500 eV, 8×7×3 k-points: 1.4 min on 16 virtual CPU cores (AMD EPYC)
VASP, LAK, valence states, O2, 8 atoms, 500 eV, 8×7×3 k-points: 1.6 min on 16 virtual CPU cores (AMD EPYC)
```

## Adsorption of small molecules on Ca₃Cr₂Ga₂O₃F₁₈, polymorph F1

### Set-up

The slabs are cut from F1-1, the ordering of polymorph F1 that stands for the most weight at 300 K, 85%. Its indices are those of the surface energies.

The adsorption energy is E = E_both − E_slab − E_molecule, which is negative where the molecule binds. It bears on how the crystal takes to air, and on its use as a sensor or a catalyst.

The face is (001), on its best cut. It is the upper side of the (001) slab, whose other side differs and isn't searched. It is in a slab of 56 atoms whose surface cell is 7.19 by 9.07 Å at 84.3°, with one molecule in it. The sites are searched in PET-MAD, an open machine-learned potential trained on r²SCAN, with the D3 dispersion correction added. D3 alone treats Cr as Cu. In each try the molecule is turned at random, lowered at a random place until it touches, and relaxed together with 13 of the slab's atoms. Those over 4 Å under the top are held. So are the magnetic atoms and their nearest neighbours, out to 1.15 times each one's shortest distance, where PET-OMat had relaxed them, since PET-MAD has no spin. Any binding to them is therefore unsure, in either direction. Water is also started split, as OH and H. A molecule counts as split if its own bonds have changed. After each try the molecule is taken away and the face relaxed again. If that lies over 0.05 eV under the clean face, the molecule has also set off a change of the face, and E_slab is the changed face's energy. A try doesn't count if it gains over 6 eV, if it only swaps an H with the slab, or if the molecule or a piece of it ends over 4.5 Å from the slab.

### The search

PET-MAD returned −337.9475 eV for the clean slab, and the following for the molecules alone.

| Molecule | Energy (eV) | Bonds (Å) |
| --- | --- | --- |
| H₂O | −15.3019 | O–H 0.96, O–H 0.96 |
| CO₂ | −24.7570 | C–O 1.16, C–O 1.16 |
| CO | −16.0395 | O–C 1.13 |
| NH₃ | −20.7768 | N–H 1.01, N–H 1.01, N–H 1.01 |

#### H₂O

The contacts are the shortest distance from each of the molecule's elements to the slab, and name the molecule's atom first. The height is its mean above the face's outermost atom.

| Started | Ended | Energy (eV) | E_slab (eV) | Adsorption energy (eV) | Its bonds (Å) | Closest contacts (Å) | Height (Å) | Face's largest move (Å) | Counts |
| --- | --- | --- | --- | --- | --- | --- | --- | --- | --- |
| whole | whole | −354.2060 | −337.9475 | −0.957 | O–H 0.96, O–H 0.97 | H–F 2.08, O–Ca 2.41 | −0.14 | 0.14 | yes |
| whole | whole | −354.2058 | −337.9475 | −0.956 | O–H 0.96, O–H 0.97 | H–F 2.08, O–Ca 2.41 | −0.14 | 0.14 | yes |
| whole | whole | −354.2051 | −337.9475 | −0.956 | O–H 0.96, O–H 0.97 | H–F 2.06, O–Ca 2.42 | −0.18 | 0.15 | yes |
| split | whole | −354.2043 | −337.9475 | −0.955 | O–H 0.96, O–H 0.96 | H–F 2.35, O–Ca 2.41 | −0.12 | 0.13 | yes |
| split | whole | −354.2040 | −337.9475 | −0.955 | O–H 0.96, O–H 0.96 | H–F 2.36, O–Ca 2.41 | −0.11 | 0.13 | yes |
| whole | whole | −354.2034 | −337.9475 | −0.954 | O–H 0.96, O–H 0.96 | H–F 2.40, O–Ca 2.41 | −0.11 | 0.13 | yes |
| whole | whole | −354.2033 | −337.9475 | −0.954 | O–H 0.96, O–H 0.96 | H–F 2.40, O–Ca 2.41 | −0.10 | 0.14 | yes |
| whole | whole | −354.1470 | −337.9475 | −0.897 | O–H 0.96, O–H 0.97 | H–F 2.10, O–Ca 2.45 | 0.33 | 0.14 | yes |
| whole | whole | −354.1446 | −337.9475 | −0.895 | O–H 0.96, O–H 0.97 | H–F 2.02, O–Ca 2.45 | 0.34 | 0.14 | yes |
| split | whole | −354.0183 | −337.9475 | −0.769 | O–H 0.96, O–H 0.97 | H–F 2.13, O–Ca 2.41 | 1.09 | 0.06 | yes |
| whole | whole | −354.0181 | −337.9475 | −0.769 | O–H 0.96, O–H 0.97 | H–F 2.15, O–Ca 2.41 | 1.08 | 0.06 | yes |
| whole | whole | −354.0173 | −337.9475 | −0.768 | O–H 0.96, O–H 0.97 | H–F 2.10, O–Ca 2.41 | 1.06 | 0.07 | yes |
| whole | whole | −354.0172 | −337.9475 | −0.768 | O–H 0.96, O–H 0.97 | H–F 2.12, O–Ca 2.42 | 1.09 | 0.08 | yes |
| split | whole | −353.7919 | −337.9475 | −0.542 | O–H 0.97, O–H 0.98 | H–F 2.32, O–F 2.52 | 0.97 | 0.16 | yes, though still falling |
| split | whole | −353.6916 | −337.9475 | −0.442 | O–H 0.96, O–H 0.96 | H–F 2.15, O–F 3.02 | −0.22 | 0.09 | yes, though still falling |
| whole | whole | −353.6866 | −337.9475 | −0.437 | O–H 0.96, O–H 0.97 | H–F 2.23, O–F 2.90 | −0.20 | 0.14 | yes, though still falling |
| whole | whole | −353.6862 | −337.9475 | −0.437 | O–H 0.96, O–H 0.96 | H–F 2.10, O–F 2.96 | −0.28 | 0.07 | yes |
| whole | whole | −353.5873 | −337.9475 | −0.338 | O–H 0.96, O–H 0.96 | H–F 2.01, O–F 2.87 | 0.58 | 0.03 | yes |
| whole | whole | −353.5191 | −337.9475 | −0.270 | O–H 0.96, O–H 0.96 | H–F 1.91, O–F 2.77 | 2.10 | 0.04 | yes |
| split | whole | −353.4935 | −337.9475 | −0.244 | O–H 0.96, O–H 0.96 | H–O 2.32, O–F 2.97 | 0.52 | 0.04 | yes |
| split | split | −353.4856 | −337.9475 | −0.236 | O–H 0.96 | H–F 1.01, O–Cr 1.90 | 0.06 | 2.24 | yes |
| split | split | −353.3866 | −337.9475 | −0.137 | O–H 0.97 | H–F 0.94, O–Cr 1.87 | −0.74 | 2.63 | yes |
| split | whole | −351.7866 | −337.9475 | 1.463 | O–H 1.00, O–H 1.23 | H–F 1.18, O–F 2.19 | 0.47 | 0.60 | yes, though still falling |
| split | split | −351.7669 | −337.9475 | 1.483 | O–H 0.95 | H–F 1.04, O–Ca 2.02 | 0.50 | 1.07 | yes |
| split | split | −351.7560 | −337.9475 | 1.493 | O–H 0.95 | H–F 1.00, O–Ca 2.04 | 0.38 | 0.83 | yes |
| split | split | −351.4861 | −337.9475 | 1.763 | O–H 0.95 | H–F 1.01, O–Ca 2.00 | 0.26 | 1.93 | yes |
| split | split | −351.3394 | −337.9475 | 1.910 | O–H 0.96 | H–F 0.98, O–Ga 1.82 | −1.84 | 1.04 | yes |
| split | split | −351.1824 | −337.9475 | 2.067 | O–H 0.95 | H–F 0.96, O–Ca 2.07 | 0.86 | 0.46 | yes |

#### CO₂

| Started | Ended | Energy (eV) | E_slab (eV) | Adsorption energy (eV) | Its bonds (Å) | Closest contacts (Å) | Height (Å) | Face's largest move (Å) | Counts |
| --- | --- | --- | --- | --- | --- | --- | --- | --- | --- |
| whole | whole | −363.3493 | −337.9475 | −0.645 | C–O 1.15, C–O 1.16 | O–Ca 2.53, C–F 3.10 | 0.35 | 0.09 | yes |
| whole | whole | −363.3491 | −337.9475 | −0.645 | C–O 1.15, C–O 1.16 | O–Ca 2.54, C–F 3.08 | 0.33 | 0.08 | yes |
| whole | whole | −363.3469 | −337.9475 | −0.642 | C–O 1.15, C–O 1.16 | O–Ca 2.53, C–F 3.12 | 0.39 | 0.10 | yes |
| whole | whole | −363.3261 | −337.9475 | −0.622 | C–O 1.15, C–O 1.17 | O–Ca 2.47, C–F 3.05 | 0.82 | 0.07 | yes |
| whole | whole | −363.3185 | −337.9475 | −0.614 | C–O 1.15, C–O 1.17 | O–Ca 2.46, C–F 2.89 | 0.51 | 0.06 | yes |
| whole | whole | −363.3181 | −337.9475 | −0.614 | C–O 1.15, C–O 1.17 | O–Ca 2.47, C–F 2.83 | 0.45 | 0.06 | yes |
| whole | whole | −363.3175 | −337.9475 | −0.613 | C–O 1.15, C–O 1.17 | O–Ca 2.47, C–F 2.91 | 0.52 | 0.06 | yes |
| whole | whole | −363.2420 | −337.9475 | −0.537 | C–O 1.15, C–O 1.17 | O–Ca 2.49, C–F 3.20 | 1.39 | 0.06 | yes |
| whole | whole | −363.2101 | −337.9475 | −0.506 | C–O 1.15, C–O 1.17 | O–Ca 2.49, C–F 2.85 | 1.75 | 0.07 | yes |
| whole | whole | −363.1033 | −337.9475 | −0.399 | C–O 1.15, C–O 1.17 | O–Ca 2.57, C–F 2.65 | 1.84 | 0.13 | yes |
| whole | whole | −362.9971 | −337.9475 | −0.293 | C–O 1.16, C–O 1.16 | C–F 2.68, O–F 2.90 | 1.47 | 0.02 | yes |
| whole | whole | −362.9669 | −337.9475 | −0.262 | C–O 1.16, C–O 1.16 | C–O 2.81, O–O 3.04 | 2.31 | 0.02 | yes |
| whole | whole | −362.9525 | −337.9475 | −0.248 | C–O 1.16, C–O 1.16 | C–F 2.80, O–F 2.99 | 2.56 | 0.02 | yes |
| whole | whole | −362.9524 | −337.9475 | −0.248 | C–O 1.16, C–O 1.16 | C–O 2.96, O–F 3.01 | 1.76 | 0.03 | yes |

#### CO

| Started | Ended | Energy (eV) | E_slab (eV) | Adsorption energy (eV) | Its bonds (Å) | Closest contacts (Å) | Height (Å) | Face's largest move (Å) | Counts |
| --- | --- | --- | --- | --- | --- | --- | --- | --- | --- |
| whole | whole | −354.4702 | −337.9475 | −0.483 | O–C 1.12 | C–Ca 2.79, O–F 3.06 | 0.46 | 0.04 | yes |
| whole | whole | −354.4190 | −337.9475 | −0.432 | O–C 1.12 | C–F 2.68, O–F 3.21 | 0.57 | 0.02 | yes |
| whole | whole | −354.3831 | −337.9475 | −0.396 | O–C 1.12 | C–Ca 2.80, O–O 3.04 | 1.26 | 0.05 | yes |
| whole | whole | −354.3309 | −337.9475 | −0.344 | O–C 1.12 | C–Ca 2.80, O–F 3.65 | 1.91 | 0.04 | yes, though still falling |
| whole | whole | −354.3018 | −337.9475 | −0.315 | O–C 1.13 | O–Ca 2.64, C–F 3.25 | 0.72 | 0.04 | yes |
| whole | whole | −354.2559 | −337.9475 | −0.269 | O–C 1.12 | C–F 2.80, O–F 3.12 | 0.39 | 0.06 | yes |
| whole | whole | −354.2487 | −337.9475 | −0.262 | O–C 1.12 | C–F 2.67, O–F 3.23 | 0.73 | 0.09 | yes |
| whole | whole | −354.2158 | −337.9475 | −0.229 | O–C 1.12 | O–F 3.06, C–F 3.21 | 0.58 | 0.04 | yes, though still falling |
| whole | whole | −354.1898 | −337.9475 | −0.203 | O–C 1.13 | C–F 2.95, O–F 3.08 | 0.50 | 0.01 | yes |
| whole | whole | −354.1531 | −337.9475 | −0.166 | O–C 1.13 | C–F 2.88, O–F 2.91 | 2.33 | 0.02 | yes |
| whole | whole | −354.1480 | −337.9475 | −0.161 | O–C 1.13 | O–F 2.93, C–F 3.08 | 1.83 | 0.05 | yes |
| whole | whole | −354.1272 | −337.9475 | −0.140 | O–C 1.12 | C–O 2.98, O–O 3.24 | 2.29 | 0.03 | yes |
| whole | whole | −354.1130 | −337.9475 | −0.126 | O–C 1.12 | C–F 2.74, O–F 3.01 | 1.52 | 0.02 | yes |
| whole | whole | −354.1080 | −337.9475 | −0.121 | O–C 1.13 | C–O 3.03, O–F 3.20 | 1.88 | 0.03 | yes |

#### NH₃

| Started | Ended | Energy (eV) | E_slab (eV) | Adsorption energy (eV) | Its bonds (Å) | Closest contacts (Å) | Height (Å) | Face's largest move (Å) | Counts |
| --- | --- | --- | --- | --- | --- | --- | --- | --- | --- |
| whole | whole | −359.7672 | −337.9475 | −1.043 | N–H 1.01, N–H 1.01, N–H 1.02 | H–F 2.34, N–Ca 2.53 | 0.27 | 0.13 | yes |
| whole | whole | −359.7661 | −337.9475 | −1.042 | N–H 1.01, N–H 1.01, N–H 1.02 | H–F 2.28, N–Ca 2.53 | 0.20 | 0.15 | yes |
| whole | whole | −359.7653 | −337.9475 | −1.041 | N–H 1.01, N–H 1.01, N–H 1.02 | H–F 2.35, N–Ca 2.53 | 0.26 | 0.15 | yes |
| whole | whole | −359.7611 | −337.9475 | −1.037 | N–H 1.01, N–H 1.01, N–H 1.02 | H–F 2.51, N–Ca 2.54 | 0.37 | 0.13 | yes |
| whole | whole | −359.7605 | −337.9475 | −1.036 | N–H 1.01, N–H 1.01, N–H 1.02 | H–F 2.44, N–Ca 2.53 | 0.41 | 0.13 | yes |
| whole | whole | −359.7575 | −337.9475 | −1.033 | N–H 1.01, N–H 1.01, N–H 1.01 | H–F 2.32, N–Ca 2.53 | 0.44 | 0.11 | yes |
| whole | whole | −359.7525 | −337.9475 | −1.028 | N–H 1.01, N–H 1.01, N–H 1.02 | H–F 2.45, N–Ca 2.52 | 0.62 | 0.12 | yes |
| whole | whole | −359.7524 | −337.9475 | −1.028 | N–H 1.01, N–H 1.01, N–H 1.02 | N–Ca 2.51, H–F 2.58 | 0.66 | 0.10 | yes |
| whole | whole | −359.6787 | −337.9475 | −0.954 | N–H 1.01, N–H 1.02, N–H 1.02 | N–Ca 2.53, H–F 2.63 | 0.85 | 0.07 | yes, though still falling |
| whole | whole | −359.4860 | −337.9475 | −0.762 | N–H 1.01, N–H 1.01, N–H 1.01 | N–Ca 2.55, H–F 2.56 | 1.24 | 0.16 | yes |
| whole | whole | −359.0026 | −337.9475 | −0.278 | N–H 1.01, N–H 1.01, N–H 1.01 | H–F 2.20, N–F 3.02 | 0.87 | 0.04 | yes |
| whole | whole | −358.9877 | −337.9475 | −0.263 | N–H 1.01, N–H 1.01, N–H 1.01 | H–F 2.06, N–F 2.87 | 2.27 | 0.05 | yes |
| whole | whole | −358.9205 | −337.9475 | −0.196 | N–H 1.01, N–H 1.01, N–H 1.01 | H–F 2.41, N–F 3.26 | 1.60 | 0.04 | yes |
| whole | whole | −358.8349 | −337.9475 | −0.111 | N–H 1.01, N–H 1.01, N–H 1.01 | H–F 2.82, N–F 3.40 | 2.89 | 0.05 | yes |

For the most strongly bound try, NH₃, E = −359.7672 − (−337.9475) − (−20.7768) = −1.043 eV. The whole search took 8 minutes on a machine with 60 CPU cores.

### The check in DFT

These lowest tries are run as they are in r²SCAN+rVV10+U, with a dipole correction, a 600 eV cutoff and a 2×2×1 mesh. Forces remain, since DFT relaxes nothing here and the held atoms never moved. Some spins start up and the others down, as in the lowest order that fits the crystal's cell. No other order or filling of the orbitals was tried in the slabs. U is 2.2 eV on Cr, as calculated for this crystal. The crystal's cell and atoms were relaxed without U, and are kept. For the clean slab VASP printed:

```
       N       E                     dE             d eps       ncg     rms          rms(c)
DAV:   1    -0.477646526168E+03   -0.47765E+03   -0.10236E+01  8385   0.250E+01    0.505E+00
DAV:   2    -0.477175588927E+03    0.47094E+00   -0.96147E-01  8730   0.121E+01    0.271E+00
DAV:   3    -0.476936193386E+03    0.23940E+00   -0.27634E-01  8490   0.577E+00    0.146E+00
DAV:   4    -0.476796378789E+03    0.13981E+00   -0.15105E-01  8835   0.396E+00    0.862E-01
DAV:   5    -0.476696048186E+03    0.10033E+00   -0.79486E-02  8820   0.273E+00    0.507E-01
DAV:   6    -0.476598804991E+03    0.97243E-01   -0.52616E-02  8730   0.279E+00    0.375E-01
DAV:   7    -0.476512165960E+03    0.86639E-01   -0.49464E-02  8490   0.290E+00    0.236E-01
DAV:   8    -0.476479283112E+03    0.32883E-01   -0.56503E-02  8565   0.180E+00    0.240E-01
DAV:   9    -0.476511018923E+03   -0.31736E-01   -0.44186E-01  8490   0.119E+00    0.103E+01
DAV:  10    -0.476276303473E+03    0.23472E+00   -0.88568E-01  6945   0.116E+00    0.420E-01
DAV:  11    -0.476492893877E+03   -0.21659E+00   -0.25455E-01  7500   0.975E-01    0.809E+00
DAV:  12    -0.476365375702E+03    0.12752E+00   -0.46589E-02  6840   0.573E-01    0.886E+00
DAV:  13    -0.476335650417E+03    0.29725E-01   -0.64355E-03  7485   0.268E-01    0.900E+00
DAV:  14    -0.476328943414E+03    0.67070E-02   -0.12275E-03  6525   0.934E-02    0.888E+00
DAV:  15    -0.476333564520E+03   -0.46211E-02   -0.12408E-04  4575   0.510E-02    0.904E+00
DAV:  16    -0.476327436586E+03    0.61279E-02   -0.36447E-05  4080   0.416E-02    0.889E+00
DAV:  17    -0.476325635611E+03    0.18010E-02   -0.11680E-04  4080   0.805E-02    0.773E+00
DAV:  18    -0.476351211473E+03   -0.25576E-01   -0.32799E-02  6000   0.237E-01    0.472E+00
DAV:  19    -0.476439191680E+03   -0.87980E-01   -0.45265E-02  7500   0.490E-01    0.760E+00
DAV:  20    -0.476358505420E+03    0.80686E-01   -0.28848E-02  7095   0.254E-01    0.501E+00
DAV:  21    -0.476447351299E+03   -0.88846E-01   -0.62615E-02  6660   0.418E-01    0.983E+00
DAV:  22    -0.476289492515E+03    0.15786E+00   -0.18951E-01  6555   0.415E-01    0.300E+00
DAV:  23    -0.476456401874E+03   -0.16691E+00   -0.33154E-02  7170   0.579E-01    0.488E+00
DAV:  24    -0.476423921568E+03    0.32480E-01   -0.66641E-03  7245   0.292E-01    0.325E+00
DAV:  25    -0.476449208968E+03   -0.25287E-01   -0.60107E-03  7815   0.340E-01    0.346E-01
DAV:  26    -0.476474629024E+03   -0.25420E-01   -0.12744E-02  6660   0.283E-01    0.579E-01
DAV:  27    -0.476475245780E+03   -0.61676E-03   -0.13792E-03  6885   0.119E-01    0.634E-01
DAV:  28    -0.476474858186E+03    0.38759E-03   -0.87092E-05  4440   0.726E-02    0.532E-01
DAV:  29    -0.476481516759E+03   -0.66586E-02   -0.64048E-04  5160   0.334E-01    0.372E+00
DAV:  30    -0.476449337424E+03    0.32179E-01   -0.17027E-02  6555   0.368E-01    0.116E+00
DAV:  31    -0.476474721047E+03   -0.25384E-01   -0.70536E-03  6990   0.235E-01    0.575E-01
DAV:  32    -0.476477441817E+03   -0.27208E-02   -0.13830E-03  6195   0.119E-01    0.574E-01
DAV:  33    -0.476477904961E+03   -0.46314E-03   -0.36514E-04  5295   0.885E-02    0.346E-01
DAV:  34    -0.476478019526E+03   -0.11456E-03   -0.26401E-04  5070   0.698E-02    0.303E-01
DAV:  35    -0.476477844731E+03    0.17480E-03   -0.20172E-04  4500   0.651E-02    0.365E-01
DAV:  36    -0.476477653062E+03    0.19167E-03   -0.98586E-05  4470   0.591E-02    0.365E-01
DAV:  37    -0.476477422180E+03    0.23088E-03   -0.12536E-04  4095   0.703E-02    0.321E-01
DAV:  38    -0.476477804815E+03   -0.38264E-03   -0.12071E-04  3780   0.718E-02    0.299E-01
DAV:  39    -0.476478280652E+03   -0.47584E-03   -0.17452E-04  4440   0.727E-02    0.297E-01
DAV:  40    -0.476478876859E+03   -0.59621E-03   -0.11057E-03  4935   0.172E-01    0.273E-01
DAV:  41    -0.476479592685E+03   -0.71583E-03   -0.57515E-04  6090   0.149E-01    0.449E-01
DAV:  42    -0.476479945578E+03   -0.35289E-03   -0.41648E-04  5355   0.111E-01    0.537E-01
DAV:  43    -0.476480151484E+03   -0.20591E-03   -0.12919E-04  5160   0.695E-02    0.565E-01
DAV:  44    -0.476480019978E+03    0.13151E-03   -0.62154E-05  4485   0.822E-02    0.316E-01
DAV:  45    -0.476480480903E+03   -0.46092E-03   -0.23657E-04  4260   0.593E-02    0.255E-01
DAV:  46    -0.476480821295E+03   -0.34039E-03   -0.24426E-04  4635   0.627E-02    0.238E-01
DAV:  47    -0.476481344537E+03   -0.52324E-03   -0.11340E-04  4770   0.662E-02    0.436E-01
DAV:  48    -0.476481790520E+03   -0.44598E-03   -0.27715E-04  4785   0.604E-02    0.796E-01
DAV:  49    -0.476480904557E+03    0.88596E-03   -0.28673E-04  5145   0.732E-02    0.711E-01
DAV:  50    -0.476481278772E+03   -0.37422E-03   -0.10135E-04  4275   0.482E-02    0.516E-01
DAV:  51    -0.476481960329E+03   -0.68156E-03   -0.10938E-04  4230   0.474E-02    0.515E-01
DAV:  52    -0.476482349685E+03   -0.38936E-03   -0.83484E-05  4020   0.435E-02    0.687E-01
DAV:  53    -0.476482213937E+03    0.13575E-03   -0.10093E-04  4335   0.429E-02    0.864E-01
DAV:  54    -0.476481633228E+03    0.58071E-03   -0.74031E-05  4050   0.412E-02    0.883E-01
DAV:  55    -0.476481468839E+03    0.16439E-03   -0.43393E-05  3930   0.446E-02    0.808E-01
DAV:  56    -0.476481593369E+03   -0.12453E-03   -0.81788E-05  4185   0.415E-02    0.601E-01
DAV:  57    -0.476482268871E+03   -0.67550E-03   -0.51232E-04  4635   0.619E-02    0.390E-01
DAV:  58    -0.476482766804E+03   -0.49793E-03   -0.10851E-04  4035   0.458E-02    0.305E-01
DAV:  59    -0.476482939226E+03   -0.17242E-03   -0.44413E-05  4170   0.449E-02    0.279E-01
DAV:  60    -0.476482990612E+03   -0.51386E-04   -0.20914E-05  3420   0.389E-02
   1 F= -.47648299E+03 E0= -.47647971E+03  d E =-.655675E-02  mag=    -2.0000

  FREE ENERGIE OF THE ION-ELECTRON SYSTEM (eV)
  ---------------------------------------------------
  free  energy   TOTEN  =      -476.48299061 eV

  energy  without entropy=     -476.47643386  energy(sigma->0) =     -476.47971224

 dipolmoment           0.000000      0.000000      1.147756 electrons x Angstroem
```

With H₂O, split:

```
       N       E                     dE             d eps       ncg     rms          rms(c)
DAV:   1    -0.491716753475E+03   -0.49172E+03   -0.50630E-02  8220   0.274E-01    0.179E+00
DAV:   2    -0.491716767091E+03   -0.13616E-04   -0.16070E-03  6735   0.206E-01    0.173E+00
DAV:   3    -0.491716459950E+03    0.30714E-03   -0.41803E-04  4875   0.155E-01    0.166E+00
DAV:   4    -0.491720480839E+03   -0.40209E-02   -0.39061E-03  7665   0.506E-01    0.349E+00
DAV:   5    -0.491697498710E+03    0.22982E-01   -0.12304E-02  7155   0.986E-01    0.986E-01
DAV:   6    -0.491718818602E+03   -0.21320E-01   -0.15678E-02  6765   0.462E-01    0.959E-01
DAV:   7    -0.491716456564E+03    0.23620E-02   -0.14756E-03  6765   0.281E-01    0.913E-01
DAV:   8    -0.491713701817E+03    0.27547E-02   -0.32172E-04  5625   0.216E-01    0.785E-01
DAV:   9    -0.491712810622E+03    0.89119E-03   -0.33989E-04  5160   0.120E-01    0.572E-01
DAV:  10    -0.491712634698E+03    0.17592E-03   -0.26070E-04  4605   0.131E-01
   1 F= -.49171263E+03 E0= -.49170956E+03  d E =-.615488E-02  mag=     0.0000

  FREE ENERGIE OF THE ION-ELECTRON SYSTEM (eV)
  ---------------------------------------------------
  free  energy   TOTEN  =      -491.71263470 eV

  energy  without entropy=     -491.70647982  energy(sigma->0) =     -491.70955726

 dipolmoment           0.000000      0.000000      1.056552 electrons x Angstroem

 POSITION                                       TOTAL-FORCE (eV/Angst)
 -----------------------------------------------------------------------------------
      2.38483      2.84267     20.83265        -0.049140     -0.042969      0.050397
      4.03516      3.68830     20.45431         0.158710      0.153959      0.060345
      5.11540      8.07182      8.20186         0.633760      1.027012     -0.479242
      4.82649      0.02295      7.76569        -0.737516     -0.918805      0.489290
      5.03014      7.59964     12.99331        -0.198171     -0.228733      0.104473
      1.80545      0.66367     14.01562        -0.008450      0.042521      0.011254
      1.49476      1.81935     14.18122         0.022315     -0.033713      0.037237
      1.59640      0.60292     19.69097         0.228905      0.215738     -1.104308
      3.13197      2.63455     20.25921        -0.060813     -0.024779     -0.073396
      5.53786      4.28135      8.41859        -0.009459      0.025267      0.138174
      2.34986      1.67435      8.86254         0.110217      0.071914      0.090525
      7.18012      0.62481      9.28082        -0.052910     -0.031751      0.096382
      3.00278      4.32516      9.35499         0.061387     -0.083994      0.133847
      7.46697      3.33104      9.69739        -0.083968      0.053062     -0.048713
      7.32956      6.07642      9.51551        -0.077750     -0.049311      0.107092
      4.93621      3.25840     10.75282        -0.003491     -0.110152     -0.184583
      4.75932      5.74266     10.67866         0.077137     -0.051951     -0.051807
      6.25464      8.46960     10.81167         0.111891     -0.016165     -0.297108
      1.91067      0.12639     10.96233         0.072919     -0.027425     -0.027878
      2.24036      2.93646     11.40041         0.049964      0.079508     -0.040292
      2.14327      5.90073     11.63959         0.116957     -0.192847     -0.786437
      7.03012      1.63263     11.78684         0.073715     -0.118741     -0.272691
      6.77509      4.60929     11.98385         0.078697      0.272758     -0.753073
      4.31181      1.11857     12.35597        -0.156586      0.147137     -0.334699
      7.65870      7.61772     12.64183         0.038054     -0.052040     -0.388196
      3.80509      4.29713     12.92104        -0.077538      0.088058     -0.661326
      5.85075      0.43097     14.09154        -0.290229     -0.293885     -0.693535
      2.79016      6.63992     14.34808        -0.107978      0.009187     -0.632572
      6.87831      3.99095     14.68126         0.229411      0.034853     -0.688420
      4.71220      2.68264     15.13203        -0.328198     -0.258690     -0.539434
      7.34641      6.66349     15.27154        -0.132758     -0.056681     -0.432712
      4.77214      5.38926     15.54497        -0.171427     -0.058657     -0.149495
      4.67281      8.15372     15.61758        -0.063021      0.062184     -0.426207
      2.13584      5.36803     16.49436        -0.002267      0.056399     -0.138921
      2.07729      7.87477     16.64693         0.054407      0.128881     -0.126200
      2.55204      1.23899     17.05584        -0.046918     -0.091623      0.000805
      6.55237      2.26431     16.76064        -0.008824     -0.064599      0.000186
      6.73720      5.05892     17.33168         0.098134      0.144588     -0.218751
      6.74579      8.05568     17.53582        -0.022006      0.024470     -0.110890
      4.42401      3.50961     17.58846        -0.178336      0.184882      0.070365
      4.09700      6.56424     17.75833         0.005626      0.063224      0.031971
      1.55205      3.04644     18.39742         0.010843     -0.072769     -0.027682
      4.17019      0.93562     18.78097        -0.136202     -0.082810      0.002490
      1.27842      6.32235     18.75607         0.083424      0.010342      0.002457
      4.38744      4.63313     20.45628        -0.050101     -0.073454     -0.046799
      4.30407      2.48823      8.72960        -0.051005      0.165072      0.254027
      1.23900      7.72834     10.46753        -0.041854      0.011785      0.193374
      5.59636      2.90199     13.03093         0.135993     -0.232356      1.309012
      1.05830      5.51445     13.61298        -0.051648      0.150246      1.505314
      4.84947      0.73167     16.56440         0.223858      0.412133      0.378973
      2.96279      4.90620     18.63605         0.117475     -0.060306      0.011021
      1.11485      1.72180     10.35520         0.023594      0.072951      0.165710
      6.09583      8.61159     12.60019         0.093621      0.522051      1.607716
      5.72133      3.85667     16.24944         0.033258      0.205164      0.486329
      2.47740      1.55396     18.83427         0.204795      0.026332      1.080646
      6.26849      4.71991     10.10540         0.013884     -0.044205      0.183196
      3.31309      4.52399     11.16163         0.036809     -0.069218      0.218526
      3.52097      6.80709     16.01929         0.282400     -0.550479      0.391957
      7.82895      6.67870     17.05603        -0.283596     -0.468570      0.522276
 -----------------------------------------------------------------------------------
    total drift:                               -0.002579      0.014513      0.459267
```

For H₂O alone:

```
  FREE ENERGIE OF THE ION-ELECTRON SYSTEM (eV)
  ---------------------------------------------------
  free  energy   TOTEN  =       -15.06444121 eV

  energy  without entropy=      -15.06444121  energy(sigma->0) =      -15.06444121
```

So E = −491.7096 − (−476.4797) − (−15.0644) = −0.165 eV, against PET-MAD's −0.236. The largest force on the molecule's atoms is 0.23 eV/Å.

### Result

| Molecule | PET-MAD (eV) | DFT at that geometry, where checked (eV) | Closest contacts (Å) |
| --- | --- | --- | --- |
| NH₃ | −1.04 |  | H–F 2.34, N–Ca 2.53 |
| H₂O | −0.96 |  | H–F 2.08, O–Ca 2.41 |
| CO₂ | −0.64 |  | O–Ca 2.53, C–F 3.10 |
| CO | −0.48 |  | C–Ca 2.79, O–F 3.06 |
| H₂O, split | −0.24 | −0.17 | H–F 1.01, O–Cr 1.90 |

DFT differs from PET-MAD by +0.07 eV. The largest in size, 0.07 eV, is taken as PET-MAD's error bar for the molecules that were checked.

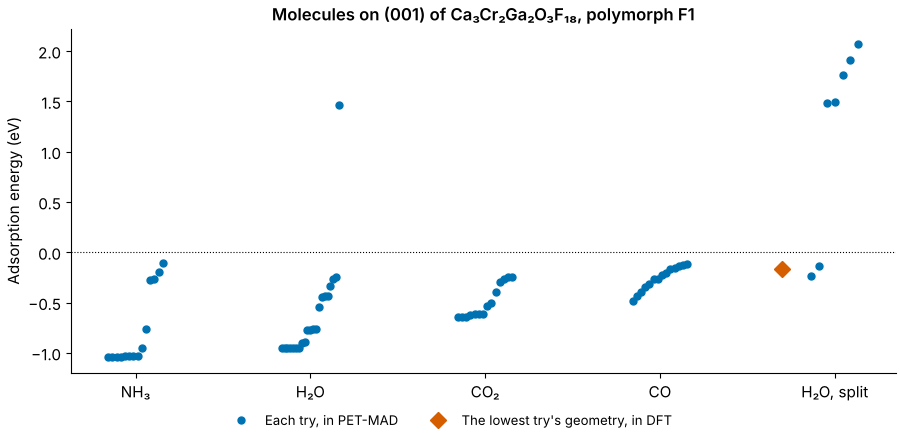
The adsorption energy at the end of each try that counts. Below zero the molecule is bound.

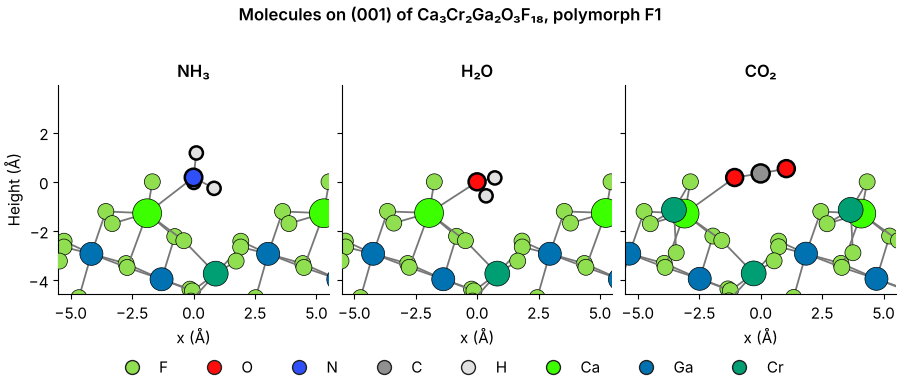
The geometries of the most strongly bound molecules in PET-MAD, seen along y, with a slice of the slab 7.2 Å deep. The molecule's atoms have heavy outlines and are drawn in front, and heights are from the face's outermost atom, which can lie outside the slice.

### Limits

These are static energies at 0 K for one molecule in each cell, with no zero-point energy or entropy. No barrier to splitting was calculated, and a search from random starts can miss the lowest site. Molecules with a spin, such as O₂, were left out, as PET-MAD has none. CO₂ was only started straight, and its lowest try stayed nearly so. Bent and bonded to the face, it might bind far more strongly. Under H₂O, split, an atom of the face moves 2.2 Å.

In DFT the net moment is 2.0 μB in size for the clean slab, but 0.0 with [H₂O, split]. So that energy includes a change of spin state, which may be an accident of the run rather than the molecule's doing, and the ± may include it too.

## Native point defects in polymorph F1 of Ca₃Cr₂Ga₂O₃F₁₈

### The set-up

The host is state F1-1, which belongs to polymorph F1. Its space group is P1, with 56 atoms in its smallest cell. Only one of the polymorph's orderings was used, and it stands for orderings with 85% of the weight at 300 K.

Each defect is put in a supercell of 112 atoms, whose edges are 11.01, 12.12 and 12.59 Å and whose angles are 69.6°, 100.1° and 103.3°. A defect lies 11.01 Å from its nearest image. The supercell's vectors are the rows (1, −1, 0), (1, 1, 0) and (0, 0, 1) in the small cell's. The cell is held at the perfect crystal's size and shape, as suits a dilute defect, and all the atoms move, with no symmetry imposed.

The energies are from VASP in r²SCAN+rVV10, with plane waves to 420 eV and lighter PAW datasets than the crystal's own relaxation had, as is usual for supercells. The supercell has one k-point, (0.230, 0.270, 0.250), chosen so that the waves of the shortest lattice vectors are small there, which is meant to average a defect level's dispersion. A second point, (0.230, 0.103, 0.375), is used to measure the error of that choice. VASP's output for the small cell, with these settings, ended as follows.

```
       N       E                     dE             d eps       ncg     rms          rms(c)
...
DAV:  15    -0.443953623880E+03   -0.27077E-02   -0.13683E-02 24580   0.420E-01    0.576E-01
DAV:  16    -0.443956243134E+03   -0.26193E-02   -0.80069E-03 22390   0.326E-01    0.264E-01
DAV:  17    -0.443956339279E+03   -0.96145E-04   -0.17145E-03 24670   0.132E-01    0.157E-01
DAV:  18    -0.443956215801E+03    0.12348E-03   -0.85243E-04 23220   0.109E-01    0.631E-02
DAV:  19    -0.443956182717E+03    0.33084E-04   -0.25071E-04 19900   0.502E-02    0.473E-02
DAV:  20    -0.443956124932E+03    0.57785E-04   -0.74134E-05 13980   0.435E-02    0.287E-02
DAV:  21    -0.443956048948E+03    0.75984E-04   -0.11584E-04 15970   0.370E-02    0.179E-02
DAV:  22    -0.443956028034E+03    0.20914E-04   -0.38356E-05 12390   0.235E-02
   1 F= -.44395603E+03 E0= -.44395603E+03  d E =-.779045E-77  mag=     0.0000

  free  energy   TOTEN  =      -443.95602803 eV
  energy  without entropy=     -443.95602803  energy(sigma->0) =     -443.95602803
```

The perfect supercell's runs took 120 min of wall time on 16 CPU cores. VASP's last iterations for it, and its energy in eV, were these.

```
       N       E                     dE             d eps       ncg     rms          rms(c)
...
DAV:   9    -0.887968980073E+03    0.10349E-01   -0.38746E-02  2912   0.734E-01    0.274E-01
DAV:  10    -0.887953194354E+03    0.15786E-01   -0.19302E-02  2904   0.884E-01    0.226E-01
DAV:  11    -0.887948891858E+03    0.43025E-02   -0.29946E-02  2720   0.661E-01    0.221E-01
DAV:  12    -0.887949667716E+03   -0.77586E-03   -0.13800E-02  2688   0.300E-01    0.183E-01
DAV:  13    -0.887949549900E+03    0.11782E-03   -0.45202E-03  2344   0.236E-01    0.119E-01
DAV:  14    -0.887949641809E+03   -0.91909E-04   -0.15768E-03  1920   0.131E-01
   1 F= -.88794964E+03 E0= -.88794964E+03  d E =-.326127-101  mag=     0.0000

  free  energy   TOTEN  =      -887.94964181 eV
  energy  without entropy=     -887.94964181  energy(sigma->0) =     -887.94964181
```

With the second sampling of k, which measures the error of the first, it gave this.

```
   1 F= -.88697821E+03 E0= -.88697821E+03  d E =-.107499E-59  mag=    -0.0000
```

That is +0.971 eV from the first, where the median for the defects' cells is −0.014 eV. The run started afresh, and probably found another filling of the shell with U. So the error bars take −887.9496 + (−0.0138) = −887.9634 eV in its place.

Its levels round the gap, in eV, were these.

```
 spin component 1
 k-point     1 :       0.2300    0.2700    0.2500
  band No.  band energies     occupation
    451      -0.8247      1.00000
    452      -0.8185      1.00000
    453      -0.3724      1.00000
    454      -0.3667      1.00000
    455      -0.3085      1.00000
    456      -0.3031      1.00000
    457       1.2426      0.00000
    458       1.2479      0.00000
    459       1.5022      0.00000
    460       1.5067      0.00000
    461       2.2314      0.00000
    462       2.2324      0.00000
 spin component 2
 k-point     1 :       0.2300    0.2700    0.2500
  band No.  band energies     occupation
    451      -0.8250      1.00000
    452      -0.8237      1.00000
    453      -0.3507      1.00000
    454      -0.3450      1.00000
    455      -0.2866      1.00000
    456      -0.2808      1.00000
    457       1.2483      0.00000
    458       1.2517      0.00000
    459       1.5148      0.00000
    460       1.5207      0.00000
    461       2.2225      0.00000
    462       2.2304      0.00000
```

It printed this electrostatic potential at each atom, as an electron's energy in eV. Its atoms are O 1 to 12, F 13 to 84, Ca 85 to 96, Cr 97 to 104 and Ga 105 to 112.

```
       1 -80.2897       2 -80.2868       3 -80.1279       4 -80.2677       5 -80.2640
       6 -80.1107       7 -80.2927       8 -80.2938       9 -80.1131      10 -80.2724
      11 -80.2700      12 -80.1120      13 -82.2873      14 -82.6639      15 -83.4944
      16 -83.0042      17 -82.2633      18 -83.1362      19 -82.6116      20 -82.7630
      21 -83.1069      22 -82.8835      23 -82.2204      24 -83.0369      25 -83.1990
      26 -81.9193      27 -81.9658      28 -82.7886      29 -82.3569      30 -83.4178
      31 -82.2971      32 -82.6701      33 -83.4923      34 -83.0127      35 -82.2627
      36 -83.1433      37 -82.6175      38 -82.7609      39 -83.1105      40 -82.8972
      41 -82.2396      42 -83.0345      43 -83.2061      44 -81.9113      45 -81.9608
      46 -82.7814      47 -82.3504      48 -83.4449      49 -82.3037      50 -82.6588
      51 -83.5048      52 -83.0084      53 -82.2641      54 -83.1391      55 -82.6138
      56 -82.7493      57 -83.1035      58 -82.9025      59 -82.2385      60 -83.0224
      61 -83.2098      62 -81.9223      63 -81.9629      64 -82.7813      65 -82.3498
      66 -83.4301      67 -82.2946      68 -82.6679      69 -83.4952      70 -82.9945
      71 -82.2786      72 -83.1496      73 -82.6088      74 -82.7707      75 -83.1102
      76 -82.8804      77 -82.2205      78 -83.0164      79 -83.2110      80 -81.9148
      81 -81.9563      82 -82.7943      83 -82.3509      84 -83.4378      85 -50.7728
      86 -50.9979      87 -50.7725      88 -50.7595      89 -50.9889      90 -50.7777
      91 -50.7776      92 -50.9966      93 -50.7660      94 -50.7620      95 -50.9842
      96 -50.7687      97-160.7777      98-163.9384      99-160.7727     100-163.9200
     101-160.7773     102-163.9255     103-160.7788     104-163.9227     105 -73.4048
     106 -73.2958     107 -73.3940     108 -73.2878     109 -73.3945     110 -73.2920
     111 -73.4073     112 -73.2915
```

With these settings the largest force in the small cell was 1.304 eV/Å, so its atoms were relaxed again, which left 0.022 eV/Å on a 4×3×2 mesh. All the work on the small cell took 64 min of wall time on 60 CPU cores. The perfect supercell's energy is −887.9496 eV, or −7.9281 eV per atom, against −443.9560/56 = −7.9278 from the small cell on that mesh. Defects are compared with the perfect supercell. With the median in place of its second sampling, the error bars miss any error of sampling that all the defects share. The ions' moments start with 2 O + 2 Cr up and 2 O + 2 Cr down in the cell of 56 atoms, an order taken from the study of its magnetism. A Hubbard term is added, with U − J = 2.2 eV on the d shell of Cr (fitted so that the shell has HSE06's moment), in the crystal and in every phase that holds that element.

A defect's formation energy is

E_f = E_defect − E_perfect + E_corr − Σ n_i μ_i + q (E_v + E_F),

where n_i atoms of element i are added from a reservoir at the chemical potential μ_i, q is the defect's charge, E_v is the top of the valence band, E_F is the Fermi level above it, and E_corr removes what the charge owes to the cell's finite size. The sections that follow find each term.

### The band edges and the screening

These are the small cell's levels, in eV, at the k-points that hold the valence band's top and the conduction band's bottom.

```
 spin component 2
 k-point     1 :       0.0000    0.0000    0.0000
  band No.  band energies     occupation
    225      -0.8501      1.00000
    226      -0.8228      1.00000
    227      -0.3455      1.00000
    228      -0.2817      1.00000
    229       1.2470      0.00000
    230       1.5181      0.00000
    231       2.2277      0.00000

 spin component 2
 k-point     7 :      -0.2500    0.3333    0.0000
  band No.  band energies     occupation
    226      -0.8230      1.00000
    227      -0.3481      1.00000
    228      -0.2823      1.00000
    229       1.2452      0.00000
    230       1.5188      0.00000
    231       2.2280      0.00000
    232       2.4653      0.00000
```

In the small cell the valence band's top is at −0.282 eV and the conduction band's bottom at 1.245 eV, from the cell's mean electrostatic potential. That is a gap of 1.53 eV with the Hubbard term, against 1.19 eV with the fuller PAW datasets and cutoff of the crystal's own relaxation and no such term.

The edges aren't shifted to a hybrid functional's here, so E_v = −0.282 eV and the gap of 1.53 eV are those of r²SCAN+rVV10+U. The calculation of the optical properties, which has its error bar, gave this polymorph an HSE06 gap of 3.09 eV, 1.56 eV wider than the one used here. So a level's distance from an edge may be off by about that much, and the free carriers are probably overcounted.

In the supercell the valence top is a level on one or two O ions. So the holes that are called free below sit on such ions and would hop between them, and a band's count of states is only a rough guide to their number.

In the supercell the conduction bottom is a level on one or two Cr ions. So the electrons that are called free below sit on such ions and would hop between them, and a band's count of states is only a rough guide to their number.

A charged defect is screened by both the electrons and the relaxed ions, so its correction needs the static permittivity.

The tensor is the one that DFT gave for this polymorph's dielectric response, and its principal values are 4.8, 4.9 and 6.0.

| Static permittivity | x | y | z |
|---|---|---|---|
| x | 5.62 | −0.44 | −0.32 |
| y | −0.44 | 5.12 | 0.10 |
| z | −0.32 | 0.10 | 4.98 |

### The chemical potentials

The potentials must add up to the crystal's energy, and mustn't be so high that another phase would grow instead. From the competing phases that the structure search had relaxed in its learned potential, those that bound this region were picked, with the pure elements, and calculated with the supercells' settings. Each takes the form that that potential puts lowest at 0 K, or a nearly equal one, so molecular elements are solids or lone molecules with no thermal energy. A U suits ions and not metals, so the pure metals that have one, and their alloys, may be far too high, the more so if they ran without moments. That shifts their Δμ and every value against the pure elements, but cancels under any condition that those phases don't bound. A phase whose cell had already been relaxed in DFT, for the crystal's stability, keeps that cell, and only its atoms move.

VASP's last line for each phase is this, with the cell that it's for.

```
Cr2F6           1 F= -.69555970E+02 E0= -.69555970E+02  d E =-.430809E-69  mag=     6.0000
Cr2O4           1 F= -.62899578E+02 E0= -.62898349E+02  d E =-.245914E-02  mag=     4.0001
Ca1Cr1F6        1 F= -.63751944E+02 E0= -.63751944E+02  d E =-.162402E-26  mag=     1.9999
F4              1 F= -.11426469E+02 E0= -.11426469E+02  d E =-.148604E-58
Ca1F2           1 F= -.25227987E+02 E0= -.25227987E+02  d E =-.231537E-21
F6Ga2           1 F= -.62293002E+02 E0= -.62293002E+02  d E =-.572706E-27
Ga4O6           1 F= -.99992751E+02 E0= -.99992751E+02  d E =-.271816E-30
Cr1             1 F= -.12113198E+02 E0= -.12112510E+02  d E =-.137441E-02
Cr1Ga1F6        1 F= -.65926955E+02 E0= -.65926955E+02  d E =-.280599E-13  mag=     3.0000
Ga4             1 F= -.44131874E+02 E0= -.44129737E+02  d E =-.427402E-02
F10Ca2Ga2       1 F= -.11257661E+03 E0= -.11257661E+03  d E =-.357517E-13
Ca1             1 F= -.67510948E+01 E0= -.67486531E+01  d E =-.488345E-02
O2              1 F= -.11352063E+02 E0= -.11352063E+02  d E =-.307837E-23  mag=     2.0000
```

A phase's energy is its E0 over its atoms, and its formation energy is that less the pure elements' in the same proportions. For the crystal that is −7.9278 − (0.1071 × (−6.7487) + 0.0714 × (−12.1125) + 0.0714 × (−11.0324) + 0.1071 × (−5.6760) + 0.6429 × (−2.8566)) = −3.107 eV per atom.

| Phase | Space group | Energy (eV/atom) | Formation energy (eV/atom) | In the learned potential | Source |
|---|---|---|---|---|---|
| CrF₃ | R-3c | −8.6945 | −3.524 | −2.918 | DFT |
| CrO₂ | P4_2/mnm | −10.4831 | −2.662 | −1.962 | DFT |
| CaCrF₆ | R-3 | −7.9690 | −3.469 | −3.135 | DFT |
| F | C2/c | −2.8566 | 0.000 | 0.000 | DFT |
| CaF₂ | Fm-3m | −8.4093 | −4.255 | −4.237 | DFT |
| GaF₃ | R-3c | −7.7866 | −2.886 | −2.912 | DFT |
| Ga₂O₃ | C2/m | −9.9993 | −2.181 | −2.241 | DFT |
| Cr | Im-3m | −12.1125 | 0.000 | 0.000 | DFT |
| CrGaF₆ | R-3 | −8.2409 | −3.205 | −2.916 | DFT |
| Ga | Cmce | −11.0324 | 0.000 | 0.000 | DFT |
| CaGaF₅ | C2/c | −8.0412 | −3.461 | −3.484 | DFT |
| Ca | Fm-3m | −6.7487 | 0.000 | 0.000 | DFT |
| O | a lone molecule | −5.6760 | 0.000 | −0.002 | DFT |
| Ca₃Cr₂Ga₂O₃F₁₈ | P1 | −7.9278 | −3.107 |  | DFT |

With these settings the crystal lies 92 meV per atom above a mixture of CaF₂, CrGaF₆ and O, so no chemical potentials make it stable. A choice has to be made, and the one made here is to raise every other phase by those 92 meV per atom. The crystal then just touches that mixture, and the potentials can move only as far as the mixture's own can. This describes a metastable crystal that is kept from splitting, and a potential can exceed its pure element's by that much.

Writing Δμ for a potential less the pure element's, the crystal requires 0.1071 Δμ(Ca) + 0.0714 Δμ(Cr) + 0.0714 Δμ(Ga) + 0.1071 Δμ(O) + 0.6429 Δμ(F) = −3.107 eV. The region's corners are these, in eV.

| Δμ(Ca) | Δμ(Cr) | Δμ(Ga) | Δμ(O) | Δμ(F) | Phases that it touches |
|---|---|---|---|---|---|
| −10.90 | −11.35 | −8.79 | 0.09 | −0.79 | CrF₃, CaCrF₆, CaF₂, GaF₃, CrGaF₆, O |
| −8.61 | −7.91 | −5.36 | 0.09 | −1.94 | CrF₃, CaF₂, GaF₃, Ga₂O₃, CrGaF₆, O |

Two conditions are followed in full, each the mean of the corners at one extreme. F-rich, where the crystal touches CrF₃, CaCrF₆, CaF₂, GaF₃, CrGaF₆ and O, has Δμ = −10.90 eV for Ca, −11.35 eV for Cr, −8.79 eV for Ga, 0.09 eV for O and −0.79 eV for F. F-poor, where the crystal touches CrF₃, CaF₂, GaF₃, Ga₂O₃, CrGaF₆ and O, has Δμ = −8.61 eV for Ca, −7.91 eV for Cr, −5.36 eV for Ga, 0.09 eV for O and −1.94 eV for F.

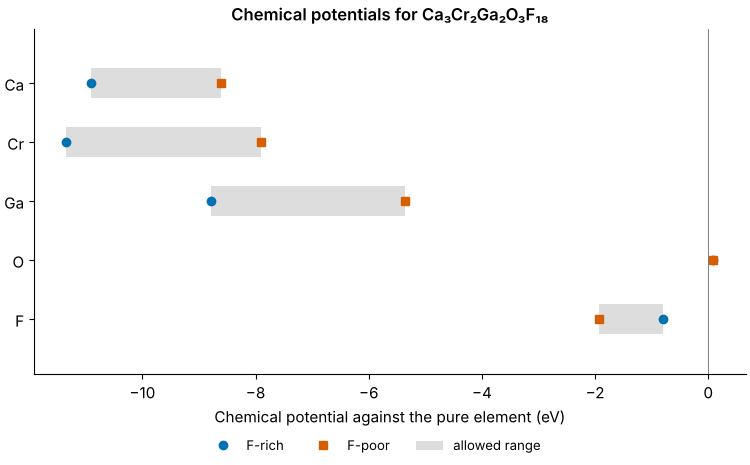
The range over which each element's chemical potential can vary, and its values under the two conditions that are used. The ranges aren't independent, since the potentials must add up to the crystal's own energy.

### Choosing each defect's site

The small cell has 56 distinct sites, and the widest corners of the atoms' Voronoi cells give 8 distinct voids. Its vectors are (7.190, 0.007, −0.003), (0.890, 9.031, −0.001) and (2.000, 4.098, 11.732) Å.

| Site | Fractional coordinates | In the small cell | Nearest atom (Å) |
|---|---|---|---|
| Ca1 | 0.964 0.759 0.739 | 1 |  |
| Ca2 | 0.285 0.027 0.789 | 1 |  |
| Ca3 | 0.361 0.392 0.518 | 1 |  |
| Ca4 | 0.464 0.759 0.239 | 1 |  |
| Ca5 | 0.786 0.026 0.289 | 1 |  |
| Ca6 | 0.860 0.392 0.018 | 1 |  |
| Cr1 | 0.406 0.742 0.514 | 1 |  |
| Cr2 | 0.963 0.408 0.703 | 1 |  |
| Cr3 | 0.905 0.743 0.014 | 1 |  |
| Cr4 | 0.463 0.408 0.203 | 1 |  |
| Ga1 | 0.661 0.012 0.579 | 1 |  |
| Ga2 | 0.573 0.073 0.993 | 1 |  |
| Ga3 | 0.161 0.013 0.079 | 1 |  |
| Ga4 | 0.073 0.072 0.493 | 1 |  |
| O1 | 0.382 0.594 0.839 | 1 |  |
| O2 | 0.451 0.475 0.822 | 1 |  |
| O3 | 0.822 0.280 0.736 | 1 |  |
| O4 | 0.887 0.595 0.337 | 1 |  |
| O5 | 0.949 0.473 0.323 | 1 |  |
| O6 | 0.321 0.281 0.236 | 1 |  |
| F1 | 0.113 0.089 0.930 | 1 |  |
| F2 | 0.096 0.816 0.880 | 1 |  |
| F3 | 0.193 0.297 0.706 | 1 |  |
| F4 | 0.510 0.837 0.605 | 1 |  |
| F5 | 0.205 0.667 0.633 | 1 |  |
| F6 | 0.029 0.464 0.553 | 1 |  |
| F7 | 0.803 0.654 0.918 | 1 |  |
| F8 | 0.124 0.989 0.650 | 1 |  |
| F9 | 0.822 0.588 0.681 | 1 |  |
| F10 | 0.767 0.938 0.953 | 1 |  |
| F11 | 0.698 0.918 0.730 | 1 |  |
| F12 | 0.468 0.145 0.621 | 1 |  |
| F13 | 0.895 0.896 0.542 | 1 |  |
| F14 | 0.535 0.547 0.563 | 1 |  |
| F15 | 0.496 0.123 0.852 | 1 |  |
| F16 | 0.844 0.168 0.549 | 1 |  |
| F17 | 0.714 0.241 0.960 | 1 |  |
| F18 | 0.013 0.445 0.830 | 1 |  |
| F19 | 0.613 0.089 0.430 | 1 |  |
| F20 | 0.596 0.816 0.380 | 1 |  |
| F21 | 0.693 0.297 0.206 | 1 |  |
| F22 | 0.011 0.837 0.105 | 1 |  |
| F23 | 0.704 0.667 0.133 | 1 |  |
| F24 | 0.529 0.465 0.053 | 1 |  |
| F25 | 0.304 0.654 0.418 | 1 |  |
| F26 | 0.624 0.989 0.150 | 1 |  |
| F27 | 0.323 0.588 0.182 | 1 |  |
| F28 | 0.267 0.938 0.454 | 1 |  |
| F29 | 0.198 0.918 0.230 | 1 |  |
| F30 | 0.968 0.145 0.121 | 1 |  |
| F31 | 0.395 0.896 0.042 | 1 |  |
| F32 | 0.034 0.547 0.064 | 1 |  |
| F33 | 0.997 0.122 0.352 | 1 |  |
| F34 | 0.344 0.168 0.049 | 1 |  |
| F35 | 0.214 0.241 0.460 | 1 |  |
| F36 | 0.513 0.445 0.330 | 1 |  |
| void 1 | 0.502 0.783 0.898 | 1 | 2.37 |
| void 2 | 0.003 0.783 0.399 | 1 | 2.36 |
| void 3 | 0.832 0.692 0.487 | 1 | 2.3 |
| void 4 | 0.331 0.692 0.988 | 1 | 2.3 |
| void 5 | 0.705 0.403 0.464 | 1 | 2.25 |
| void 6 | 0.204 0.403 0.964 | 1 | 2.25 |
| void 7 | 0.457 0.045 0.296 | 1 | 2.2 |
| void 8 | 0.956 0.043 0.795 | 1 | 2.2 |

Every vacancy, interstitial and antisite was first relaxed, shaken and neutral, in the potential PET-MAD, with the far atoms held, and the lowest site of each kind went on to DFT. Cations and anions were put on one another's sites only where their electronegativities are close. Such a potential knows no charge states, so a charged defect may prefer another site. The table gives the energy that it returned for each, in eV, with a star where the relaxation hadn't ended. The perfect supercell's was −679.129.

| Defect | Sites | Chosen |
|---|---|---|
| Ca vacancy | Ca1 −668.918; Ca2 −668.179; Ca3 −668.581; Ca4 −668.916; Ca5 −668.185; Ca6 −668.578 | Ca1 |
| Ca interstitial | void 1 −687.358; void 2 −687.364; void 3 −687.481*; void 4 −687.474*; void 5 −687.597; void 6 −687.598; void 7 −686.745; void 8 −686.743 | void 6 |
| Ca-on-Cr antisite | Cr1 −675.687; Cr2 −669.776; Cr3 −675.687; Cr4 −669.793 | Cr3 |
| Ca-on-Ga antisite | Ga1 −680.070; Ga2 −680.249; Ga3 −680.070; Ga4 −680.252 | Ga4 |
| Cr vacancy | Cr1 −663.257*; Cr2 −658.468*; Cr3 −663.262; Cr4 −658.662* | Cr3 |
| Cr interstitial | void 1 −689.519; void 2 −689.526; void 3 −691.834*; void 4 −691.821*; void 5 −692.446*; void 6 −692.470*; void 7 −688.041*; void 8 −688.043* | void 6 |
| Cr-on-Ca antisite | Ca1 −680.123; Ca2 −679.562*; Ca3 −681.272*; Ca4 −681.919*; Ca5 −679.541; Ca6 −680.041* | Ca4 |
| Cr-on-Ga antisite | Ga1 −684.177; Ga2 −684.251; Ga3 −684.178; Ga4 −684.252 | Ga4 |
| Ga vacancy | Ga1 −670.326*; Ga2 −668.308*; Ga3 −670.324*; Ga4 −668.309* | Ga1 |
| Ga interstitial | void 1 −683.026; void 2 −683.032; void 3 −683.356*; void 4 −683.394*; void 5 −683.089; void 6 −683.086; void 7 −681.986; void 8 −681.984 | void 4 |
| Ga-on-Ca antisite | Ca1 −675.086; Ca2 −674.883; Ca3 −675.121; Ca4 −675.092; Ca5 −674.886; Ca6 −675.114 | Ca3 |
| Ga-on-Cr antisite | Cr1 −674.273; Cr2 −669.910; Cr3 −674.273; Cr4 −669.916 | Cr1 |
| O vacancy | O1 −670.285*; O2 −672.085; O3 −669.252*; O4 −670.292*; O5 −672.082; O6 −669.255 | O2 |
| O interstitial | void 1 −684.668; void 2 −684.668; void 3 −684.664; void 4 −684.665; void 5 −684.380; void 6 −684.379; void 7 −682.861; void 8 −682.861 | void 1 |
| O-on-F antisite | F1 −679.106; F2 −681.638; F3 −680.827; F4 −681.866; F5 −681.879; F6 −680.890; F7 −681.552; F8 −679.703; F9 −680.860; F10 −681.782; F11 −679.421; F12 −679.649; F13 −680.231; F14 −682.018; F15 −679.678*; F16 −679.673; F17 −679.617; F18 −680.873; F19 −679.105; F20 −681.643; F21 −680.830; F22 −681.867; F23 −681.875; F24 −680.892; F25 −681.556; F26 −679.705; F27 −680.861; F28 −681.783; F29 −679.421; F30 −679.647; F31 −680.235; F32 −682.019; F33 −678.876*; F34 −679.672; F35 −679.616; F36 −680.873 | F32 |
| F vacancy | F1 −672.830*; F2 −673.218*; F3 −672.824*; F4 −672.515*; F5 −672.875*; F6 −672.830; F7 −672.427; F8 −672.447; F9 −673.005*; F10 −673.374*; F11 −672.918; F12 −672.822*; F13 −673.112; F14 −675.652*; F15 −673.048; F16 −672.706; F17 −672.553; F18 −672.833*; F19 −672.830*; F20 −673.115*; F21 −672.825*; F22 −672.515*; F23 −672.981*; F24 −672.835; F25 −672.426; F26 −672.447; F27 −674.287*; F28 −672.447*; F29 −672.919; F30 −672.846*; F31 −673.113; F32 −675.658*; F33 −673.051; F34 −672.703; F35 −672.555; F36 −672.839* | F32 |
| F interstitial | void 1 −682.908; void 2 −682.908; void 3 −682.896; void 4 −682.900; void 5 −682.596; void 6 −682.597; void 7 −682.646; void 8 −682.643 | void 2 |
| F-on-O antisite | O1 −675.627; O2 −676.386; O3 −675.579; O4 −675.628; O5 −676.385; O6 −675.581 | O2 |

Together these 166 relaxations took 8 min of wall time on 60 CPU cores.

### How a charged supercell is read

A charged supercell has a neutralising background, and its charge meets its own images. The correction is that of Kumagai and Oba: the energy of a point charge's lattice in the permittivity above is taken away, and so is q times the constant by which the potential at the far atoms differs from that point charge's. The scatter about that constant, to which strain, shifted layers and any carrier held far from the defect also add, goes into the error bar. One thing is added to their method. A host atom whose potential misses the far atoms' median by over 1.5 V, and five times their median miss, has usually changed its charge or its bonds. So it and its nearest neighbours aren't counted among the far atoms.

Each defect's orbitals are measured from the perfect supercell's highest filled level, −0.281 eV, after aligning the two cells' mean potentials. Those well inside its gap, which ends at 1.52 eV on this scale, are listed, with the last filled and first empty ones. That highest level isn't E_v, since the supercell's one k-point misses the true band edges. In the same functional those lie at 0.00 and 1.53 eV on this scale. Atoms are numbered as in each supercell.

An orbital spans 1/Σw² atoms, where w are its shares in the atoms' spheres. The perfect supercell's highest filled and lowest empty orbitals span 2.1 and 2. A carrier counts as gone to a band if its orbital spans over 40% as many atoms as that band's, and lies no more than 0.35 eV into the gap from it. If the orbital closely resembles the band's own, twice that depth is allowed. An orbital that spans at most 12 atoms, and is centred within 3.2 Å of the defect, always counts as the defect's own. So does one that is mostly on a single ion, or whose band's edge is itself a level of single ions.

### The defects, one by one

Each energy's error bar adds these in quadrature, in this order: its change with the second sampling of k, the charge times the scatter of the far atoms' potentials, and the energy that the optimiser still expected to gain, or that of the last three steps where a large force was left. The sum goes up to the next 0.01 eV, unless it's within 0.003 eV of the one below, and is never under 0.01 eV. In VASP's lines F is the free energy and E0 the energy without smearing, which is the one used, and the count of steps starts again whenever the program did. Each defect's first charges were guessed from its ions' nominal charges or valence electrons, and go up to three steps towards neutral or just past it. The cheaper defects at least got a further charge where the last was stable and wouldn't repel another carrier, or lost a carrier to a band, and some a second start where two charges had relaxed to different structures. A transition level's error bar is found in the same way, from the difference of its two states' changes with k and from their other parts, over the change of charge.

The nominal charges, +2 for Ca, +6 for Cr, +3 for Ga, −2 for O and −1 for F, balance the formula and choose the charges and dopants that are tried. They needn't be the ions' real ones.

#### The Ca vacancy, on site Ca1

##### Charge −2

VASP printed this energy after each step of the relaxation, in eV, and then these last iterations.

```
   1 F= -.86860847E+03 E0= -.86860847E+03  d E =-.620209E-13  mag=     0.0002
   1 F= -.86984845E+03 E0= -.86984845E+03  d E =-.869848E+03  mag=     0.0056
   2 F= -.87039011E+03 E0= -.87039011E+03  d E =-.870390E+03  mag=     0.0138
   3 F= -.87050437E+03 E0= -.87050437E+03  d E =-.870504E+03  mag=    -0.0001
   4 F= -.87055735E+03 E0= -.87055735E+03  d E =-.870557E+03  mag=     0.0005
   5 F= -.87060865E+03 E0= -.87060865E+03  d E =-.870609E+03  mag=    -0.0000
   6 F= -.87062849E+03 E0= -.87062849E+03  d E =-.870628E+03  mag=     0.0001
   7 F= -.87064489E+03 E0= -.87064489E+03  d E =-.870645E+03  mag=    -0.0001
   8 F= -.87065488E+03 E0= -.87065488E+03  d E =-.870655E+03  mag=    -0.0003
   9 F= -.87065992E+03 E0= -.87065992E+03  d E =-.870660E+03  mag=    -0.0001
  10 F= -.87066298E+03 E0= -.87066298E+03  d E =-.870663E+03  mag=     0.0002
  11 F= -.87066242E+03 E0= -.87066242E+03  d E =-.870662E+03  mag=     0.0001
  12 F= -.87066506E+03 E0= -.87066506E+03  d E =-.870665E+03  mag=     0.0001
  13 F= -.87065404E+03 E0= -.87065404E+03  d E =-.870654E+03  mag=     0.0001
  14 F= -.87066744E+03 E0= -.87066744E+03  d E =-.870667E+03  mag=    -0.0000
  15 F= -.87066770E+03 E0= -.87066770E+03  d E =-.870668E+03  mag=     0.0000
  16 F= -.87066852E+03 E0= -.87066852E+03  d E =-.870669E+03  mag=     0.0002
  17 F= -.87066907E+03 E0= -.87066907E+03  d E =-.870669E+03  mag=    -0.0000
  18 F= -.87066867E+03 E0= -.87066867E+03  d E =-.870669E+03  mag=    -0.0000
   1 F= -.87066985E+03 E0= -.87066985E+03  d E =-.129926E-18  mag=    -0.0000

       N       E                     dE             d eps       ncg     rms          rms(c)
...
DAV:   6    -0.870677664567E+03    0.32439E-02   -0.46406E-02  3240   0.547E-01    0.426E-01
DAV:   7    -0.870673438764E+03    0.42258E-02   -0.10641E-02  2400   0.414E-01    0.251E-01
DAV:   8    -0.870672228051E+03    0.12107E-02   -0.56640E-03  2888   0.228E-01    0.165E-01
DAV:   9    -0.870670835045E+03    0.13930E-02   -0.86021E-04  1392   0.225E-01    0.859E-02
DAV:  10    -0.870669813924E+03    0.10211E-02   -0.40380E-03  2632   0.255E-01    0.804E-02
DAV:  11    -0.870669849109E+03   -0.35185E-04   -0.20641E-03  1880   0.118E-01
   1 F= -.87066985E+03 E0= -.87066985E+03  d E =-.129926E-18  mag=    -0.0000

  free  energy   TOTEN  =      -870.66984911 eV
  energy  without entropy=     -870.66984911  energy(sigma->0) =     -870.66984911
```

At this charge every ion could keep its nominal one. It started from the perfect crystal's positions, slightly shaken. In 20 steps F fell by 2.06 eV, E0 ended at −870.6698 eV, and the largest force ended at 0.075 eV/Å. The cell's moment is 0.00 μB, against 0.00 without the defect. The relaxation and the second sampling of k took 99 min of wall time on 16 CPU cores.

Its atoms are O 1 to 12, F 13 to 84, Ca 85 to 95, Cr 96 to 103 and Ga 104 to 111. These are the relaxed atoms nearest to the defect, and any others that moved far, with the moments that VASP found in their spheres.

| Atom | From the defect (Å) | Offset x, y, z (Å) | Moved (Å) | Moment (μB) |
|---|---|---|---|---|
| F21 | 2.12 | −1.16 −1.67 −0.61 | 0.20 | 0.03 |
| F56 | 2.35 | 1.19 1.77 −0.99 | 0.08 | 0.00 |
| F19 | 2.35 | −0.88 −0.08 2.18 | 0.14 | 0.02 |
| F25 | 2.51 | −0.89 0.41 −2.31 | 0.14 | 0.00 |
| F50 | 2.81 | 1.52 1.19 2.04 | 0.47 | 0.02 |
| F23 | 2.83 | −2.39 1.52 0.03 | 0.63 | 0.00 |
| F53 | 2.85 | 1.70 −1.85 −1.35 | 0.64 | −0.02 |
| F66 | 2.87 | 0.34 −2.62 1.13 | 0.24 | 0.01 |
| Cr97 | 3.26 | −0.37 −3.21 −0.44 | 0.10 | 1.17 |
| Ga107 | 3.27 | 0.52 1.72 −2.73 | 0.22 | 0.00 |
| Ga108 | 3.34 | −2.33 1.58 −1.81 | 0.13 | 0.00 |
| Cr98 | 3.46 | 0.12 1.02 3.30 | 0.09 | 2.70 |
| O7 | 3.51 | 3.16 −1.02 1.13 | 0.15 | 0.83 |
| Ca85 | 3.63 | 2.51 2.55 0.62 | 0.18 | 0.00 |
| F62 | 5.30 | 3.81 −2.74 −2.46 | 0.46 | −0.02 |

VASP's levels round the last filled one were these, in eV.

```
 spin component 1
 k-point     1 :       0.2300    0.2700    0.2500
  band No.  band energies     occupation
    447      -0.5865      1.00000
    448      -0.5688      1.00000
    449      -0.5480      1.00000
    450      -0.4744      1.00000
    451      -0.3601      1.00000
    452      -0.3412      1.00000
    453       0.9124      0.00000
    454       1.1017      0.00000
    455       1.7337      0.00000
    456       1.8187      0.00000
    457       1.8236      0.00000
    458       1.9078      0.00000
 spin component 2
 k-point     1 :       0.2300    0.2700    0.2500
  band No.  band energies     occupation
    447      -0.8426      1.00000
    448      -0.8015      1.00000
    449      -0.7480      1.00000
    450      -0.6729      1.00000
    451      -0.6364      1.00000
    452      -0.5418      1.00000
    453       0.8489      0.00000
    454       0.9361      0.00000
    455       1.1204      0.00000
    456       1.2432      0.00000
    457       1.8977      0.00000
    458       2.0647      0.00000
```

The mean potential at the atoms differs from the perfect cell's so that +0.133 eV is added to each, and the perfect cell's highest filled level, −0.281 eV, is taken away. The shares are from VASP's projections on the atoms.

| Spin | Band | Level (eV) | Filling | Atoms spanned | Largest shares |
|---|---|---|---|---|---|
| up | 452 | 0.07 | 1.00 | 2.2 | O7 48%, O8 48% |
| up | 453 | 1.33 | 0.00 | 2 | Cr101 66%, O9 26%, F57 4% |
| down | 452 | −0.13 | 1.00 | 2.1 | O5 49%, O4 48% |
| down | 453 | 1.26 | 0.00 | 2 | Cr99 66%, O6 26%, F39 4% |
| down | 454 | 1.35 | 0.00 | 2 | Cr103 66%, O12 26%, F75 4% |

VASP's potentials at the atoms were these, in eV.

```
       1 -80.5720       2 -80.5724       3 -79.5118       4 -80.5599       5 -80.5585
       6 -80.5013       7 -80.3104       8 -80.3178       9 -80.4832      10 -80.7046
      11 -80.6976      12 -80.4353      13 -82.5315      14 -82.9502      15 -83.8070
      16 -82.9551      17 -82.6923      18 -83.4777      19 -81.6675      20 -82.9887
      21 -82.2451      22 -82.9367      23 -81.6792      24 -83.1872      25 -82.7391
      26 -82.2220      27 -82.2440      28 -83.0238      29 -82.5683      30 -83.7861
      31 -82.6475      32 -83.0295      33 -83.8818      34 -83.3849      35 -82.2784
      36 -83.4496      37 -82.9214      38 -83.0250      39 -83.5264      40 -83.1690
      41 -82.6533      42 -83.2736      43 -83.5370      44 -82.4204      45 -82.3349
      46 -83.1093      47 -82.2629      48 -83.7619      49 -82.4472      50 -81.8808
      51 -83.0142      52 -83.1718      53 -81.7326      54 -82.6052      55 -83.0421
      56 -82.0882      57 -83.4671      58 -83.2677      59 -82.4885      60 -82.6108
      61 -83.4396      62 -81.8644      63 -82.0934      64 -82.6084      65 -82.7292
      66 -82.7598      67 -82.1539      68 -82.9211      69 -83.8242      70 -83.1563
      71 -82.7273      72 -83.5108      73 -82.7866      74 -83.0846      75 -83.4634
      76 -82.8590      77 -82.5074      78 -83.3546      79 -83.5680      80 -81.7961
      81 -81.9536      82 -83.0985      83 -82.4754      84 -83.6512      85 -50.9152
      86 -51.1206      87 -51.0348      88 -51.3667      89 -50.6133      90 -51.1260
      91 -50.8127      92 -50.5713      93 -51.0236      94 -51.2778      95 -51.2475
      96-161.0328      97-163.3923      98-160.4357      99-164.3073     100-160.7655
     101-164.2650     102-161.2092     103-164.2420     104 -73.7114     105 -73.6584
     106 -73.7572     107 -73.1081     108 -73.2353     109 -73.5886     110 -73.7489
     111 -73.6123
```

The point-charge model gives +1.365 eV for the images. Beyond 5.50 Å the 61 far atoms' potentials differ from the model's by +0.094 V, with a scatter of 0.070 V. So E_corr = 1.365 − (−2)(0.094) = +1.553 eV.

E_defect − E_perfect = −870.6698 − (−887.9496) = 17.280 eV.

With the second sampling of k the same atoms gave this.

```
   1 F= -.87068396E+03 E0= -.87068396E+03  d E =-.701528E-35  mag=     0.0000
```

There the difference is −870.6840 − (−887.9634) = 17.279 eV. The error bar is √(0.000² + 0.141² + 0.006²), which is rounded to 0.14 eV.

Against the pure elements, with E_F = 0, E_f = 17.280 + (1.553) + (−6.749) + (−2)(−0.282) = 12.65 ± 0.14 eV. It becomes 12.65 + (−10.90) = 1.75 eV when F-rich and 12.65 + (−8.61) = 4.04 eV when F-poor.

#### The Ca-on-Cr antisite, on site Cr3

##### Charge −1

VASP printed this energy after each step of the relaxation, in eV, and then these last iterations.

```
   1 F= -.87430850E+03 E0= -.87430850E+03  d E =-.550508-108  mag=    -3.0000
   1 F= -.88039443E+03 E0= -.88039443E+03  d E =-.880394E+03  mag=    -3.0000
   2 F= -.88147285E+03 E0= -.88147285E+03  d E =-.881473E+03  mag=    -3.0000
   3 F= -.88176006E+03 E0= -.88176006E+03  d E =-.881760E+03  mag=    -3.0000
   4 F= -.88184701E+03 E0= -.88184701E+03  d E =-.881847E+03  mag=    -3.0000
   5 F= -.88187683E+03 E0= -.88187683E+03  d E =-.881877E+03  mag=    -3.0000
   6 F= -.88190710E+03 E0= -.88190710E+03  d E =-.881907E+03  mag=    -3.0000
   7 F= -.88192181E+03 E0= -.88192181E+03  d E =-.881922E+03  mag=    -3.0000
   8 F= -.88193206E+03 E0= -.88193206E+03  d E =-.881932E+03  mag=    -3.0000
   9 F= -.88194033E+03 E0= -.88194033E+03  d E =-.881940E+03  mag=    -3.0000
  10 F= -.88171493E+03 E0= -.88171493E+03  d E =-.881715E+03  mag=    -3.0000
  11 F= -.88193963E+03 E0= -.88193963E+03  d E =-.881940E+03  mag=    -3.0000
  12 F= -.88193163E+03 E0= -.88193163E+03  d E =-.881932E+03  mag=    -3.0000
  13 F= -.88194493E+03 E0= -.88194493E+03  d E =-.881945E+03  mag=    -3.0000
  14 F= -.88193906E+03 E0= -.88193906E+03  d E =-.881939E+03  mag=    -3.0000
  15 F= -.88195410E+03 E0= -.88195410E+03  d E =-.881954E+03  mag=    -3.0000
  16 F= -.88194769E+03 E0= -.88194769E+03  d E =-.881948E+03  mag=    -3.0000
  17 F= -.88195298E+03 E0= -.88195298E+03  d E =-.881953E+03  mag=    -3.0000
  18 F= -.88093735E+03 E0= -.88093735E+03  d E =-.880937E+03  mag=    -3.0000
  19 F= -.88193840E+03 E0= -.88193840E+03  d E =-.881938E+03  mag=    -3.0000
  20 F= -.88195268E+03 E0= -.88195268E+03  d E =-.881953E+03  mag=    -3.0000
  21 F= -.88195770E+03 E0= -.88195770E+03  d E =-.881958E+03  mag=    -3.0000
  22 F= -.88195770E+03 E0= -.88195770E+03  d E =-.881958E+03  mag=    -3.0000
   1 F= -.88196024E+03 E0= -.88196024E+03  d E =-.223123E-28  mag=    -3.0000
   1 F= -.88105454E+03 E0= -.88105454E+03  d E =-.203204E-55  mag=    -3.0000
   1 F= -.88184376E+03 E0= -.88184376E+03  d E =-.597897E-75  mag=    -3.0000
   1 F= -.88195689E+03 E0= -.88195689E+03  d E =-.697546E-25  mag=    -3.0000
   1 F= -.88194997E+03 E0= -.88194997E+03  d E =-.215089E-19  mag=    -3.0000
   1 F= -.88196172E+03 E0= -.88196172E+03  d E =-.259244E-17  mag=    -3.0000

       N       E                     dE             d eps       ncg     rms          rms(c)
DAV:   1    -0.881961689570E+03   -0.88196E+03   -0.98259E-04  1072   0.860E-02    0.267E-02
DAV:   2    -0.881961706066E+03   -0.16496E-04   -0.18116E-04   984   0.627E-02    0.202E-02
DAV:   3    -0.881961716029E+03   -0.99632E-05   -0.92540E-05   960   0.374E-02
   1 F= -.88196172E+03 E0= -.88196172E+03  d E =-.259244E-17  mag=    -3.0000

  free  energy   TOTEN  =      -881.96171603 eV
  energy  without entropy=     -881.96171603  energy(sigma->0) =     -881.96171603
```

It has 3 holes more than the nominal charges would give. It started from the perfect crystal's positions, with the bonds round one or two ions bent to hold the extra charge, slightly shaken. In 29 steps F fell by 7.65 eV, E0 ended at −881.9617 eV, and the largest force ended at 0.187 eV/Å. The cell's moment is −3.00 μB, against 0.00 without the defect. The relaxation and the second sampling of k took 268 min of wall time on 16 CPU cores.

Its atoms are O 1 to 12, F 13 to 84, Ca 85 to 97, Cr 98 to 104 and Ga 105 to 112. These are the relaxed atoms nearest to the defect, and any others that moved far, with the moments that VASP found in their spheres.

| Atom | From the defect (Å) | Offset x, y, z (Å) | Moved (Å) | Moment (μB) |
|---|---|---|---|---|
| Ca91 (the defect's) | 0.00 | 0.00 0.00 0.00 | 0.48 | 0.00 |
| F80 | 2.17 | 0.70 −2.01 0.44 | 0.51 | 0.00 |
| F22 | 2.23 | −1.31 1.53 −0.96 | 0.06 | 0.00 |
| F19 | 2.28 | −1.22 −1.28 −1.45 | 0.18 | 0.00 |
| F50 | 2.29 | 1.06 0.03 −2.03 | 0.30 | 0.00 |
| F70 | 2.32 | 0.61 1.78 1.36 | 0.82 | 0.00 |
| F35 | 2.34 | −1.85 −0.56 1.31 | 0.46 | 0.00 |
| F13 | 3.16 | 1.27 2.68 −1.07 | 0.25 | 0.00 |
| F75 | 3.27 | 2.75 −0.61 1.66 | 0.12 | −0.01 |
| Ca90 | 3.31 | −0.97 −3.16 −0.30 | 0.04 | 0.00 |
| Ga107 | 3.58 | 1.96 2.93 0.63 | 0.31 | 0.00 |
| O4 | 3.60 | −0.06 −0.13 3.60 | 0.17 | −0.81 |
| Ca85 | 3.61 | −0.44 −0.95 −3.46 | 0.10 | 0.00 |
| F38 | 3.65 | −1.98 2.78 1.30 | 0.09 | 0.00 |
| F77 | 4.52 | 2.73 2.78 2.30 | 0.51 | 0.00 |
| F78 | 4.56 | 0.82 4.37 1.00 | 0.35 | 0.00 |

VASP's levels round the last filled one were these, in eV.

```
 spin component 1
 k-point     1 :       0.2300    0.2700    0.2500
  band No.  band energies     occupation
    448      -0.9620      1.00000
    449      -0.9359      1.00000
    450      -0.4669      1.00000
    451      -0.4013      1.00000
    452      -0.3227      1.00000
    453      -0.2551      1.00000
    454       1.0182      0.00000
    455       1.2423      0.00000
    456       1.2504      0.00000
    457       1.5800      0.00000
    458       2.1030      0.00000
    459       2.3005      0.00000
 spin component 2
 k-point     1 :       0.2300    0.2700    0.2500
  band No.  band energies     occupation
    451      -0.9671      1.00000
    452      -0.9382      1.00000
    453      -0.5970      1.00000
    454      -0.5344      1.00000
    455      -0.5304      1.00000
    456      -0.4895      1.00000
    457       1.0936      0.00000
    458       1.2040      0.00000
    459       1.4034      0.00000
    460       1.4335      0.00000
    461       1.9953      0.00000
    462       2.1990      0.00000
```

The mean potential at the atoms differs from the perfect cell's so that −0.002 eV is added to each, and the perfect cell's highest filled level, −0.281 eV, is taken away. The shares are from VASP's projections on the atoms.

| Spin | Band | Level (eV) | Filling | Atoms spanned | Largest shares |
|---|---|---|---|---|---|
| up | 453 | 0.02 | 1.00 | 2.1 | O7 49%, O8 49% |
| up | 454 | 1.30 | 0.00 | 2 | Cr102 66%, O9 26%, F57 4% |
| down | 456 | −0.21 | 1.00 | 2.2 | O5 48%, O4 48% |
| down | 457 | 1.37 | 0.00 | 2 | Cr104 64%, O12 28%, F75 4% |

VASP's potentials at the atoms were these, in eV.

```
       1 -80.3984       2 -80.3934       3 -80.0980       4 -80.4681       5 -80.4701
       6 -79.7978       7 -80.2445       8 -80.2387       9 -80.3643      10 -80.5165
      11 -80.5181      12 -80.3205      13 -82.3952      14 -82.8400      15 -83.8158
      16 -83.1423      17 -82.4514      18 -83.3691      19 -81.2546      20 -82.9081
      21 -83.0816      22 -81.9211      23 -82.2619      24 -83.1662      25 -83.2483
      26 -82.0834      27 -82.0827      28 -82.9397      29 -82.2519      30 -83.6298
      31 -82.4148      32 -82.7261      33 -83.1759      34 -83.0784      35 -81.6926
      36 -82.7359      37 -82.7229      38 -82.7196      39 -82.8072      40 -83.0311
      41 -82.2177      42 -82.8998      43 -83.1269      44 -82.0401      45 -82.1060
      46 -82.9234      47 -82.4188      48 -83.0611      49 -82.2621      50 -81.7052
      51 -83.5049      52 -83.1378      53 -82.2336      54 -83.2177      55 -82.8359
      56 -82.6992      57 -83.3770      58 -83.0340      59 -82.3337      60 -83.1036
      61 -83.3207      62 -82.1029      63 -82.0066      64 -82.8522      65 -82.4227
      66 -83.3220      67 -82.3276      68 -82.7823      69 -83.6205      70 -82.6123
      71 -82.4846      72 -83.3303      73 -82.7515      74 -82.8246      75 -83.3007
      76 -82.9865      77 -82.1233      78 -83.0557      79 -83.2104      80 -80.5042
      81 -82.0273      82 -82.7325      83 -82.5169      84 -83.6387      85 -50.4521
      86 -50.7954      87 -50.8254      88 -50.6803      89 -50.9844      90 -49.9673
      91 -49.9798      92 -50.9083      93 -51.1149      94 -50.9377      95 -50.8709
      96 -51.0588      97 -50.8174      98-160.9103      99-163.9172     100-163.7255
     101-160.9021     102-164.1644     103-160.9014     104-164.0658     105 -73.5485
     106 -73.3608     107 -73.4458     108 -73.3448     109 -73.4864     110 -73.1283
     111 -73.3653     112 -73.4582
```

The point-charge model gives +0.341 eV for the images. Beyond 5.50 Å the 65 far atoms' potentials differ from the model's by −0.005 V, with a scatter of 0.087 V. So E_corr = 0.341 − (−1)(−0.005) = +0.336 eV.

E_defect − E_perfect = −881.9617 − (−887.9496) = 5.988 eV.

With the second sampling of k the same atoms gave this.

```
   1 F= -.88197540E+03 E0= -.88197540E+03  d E =-.199208E-14  mag=    -3.0000
```

There the difference is −881.9754 − (−887.9634) = 5.988 eV. The error bar is √(0.000² + 0.087² + 0.006²), which is rounded to 0.09 eV.

Against the pure elements, with E_F = 0, E_f = 5.988 + (0.336) − (−6.749) + (−12.113) + (−1)(−0.282) = 1.24 ± 0.09 eV. It becomes 1.24 − (−10.90) + (−11.35) = 0.80 eV when F-rich and 1.24 − (−8.61) + (−7.91) = 1.94 eV when F-poor.

#### The Cr-on-Ga antisite, on site Ga4

##### Charge 0

VASP printed this energy after each step of the relaxation, in eV, and then these last iterations.

```
   1 F= -.88963256E+03 E0= -.88963256E+03  d E =-.357305E-57  mag=     3.0000
   1 F= -.89086985E+03 E0= -.89086985E+03  d E =-.890870E+03  mag=     3.0000
   2 F= -.89137976E+03 E0= -.89137976E+03  d E =-.891380E+03  mag=     3.0000
   3 F= -.89143645E+03 E0= -.89143645E+03  d E =-.891436E+03  mag=     3.0000
   4 F= -.89146939E+03 E0= -.89146939E+03  d E =-.891469E+03  mag=     3.0000
   5 F= -.89147827E+03 E0= -.89147827E+03  d E =-.891478E+03  mag=     3.0000
   6 F= -.89144939E+03 E0= -.89144939E+03  d E =-.891449E+03  mag=     3.0000
   7 F= -.89148155E+03 E0= -.89148155E+03  d E =-.891482E+03  mag=     3.0000
   8 F= -.89146323E+03 E0= -.89146323E+03  d E =-.891463E+03  mag=     3.0000
   9 F= -.89148001E+03 E0= -.89148001E+03  d E =-.891480E+03  mag=     3.0000
  10 F= -.89147677E+03 E0= -.89147677E+03  d E =-.891477E+03  mag=     3.0000
  11 F= -.89148400E+03 E0= -.89148400E+03  d E =-.891484E+03  mag=     3.0000
  12 F= -.88989250E+03 E0= -.88989250E+03  d E =-.889892E+03  mag=     3.0000
   1 F= -.89148604E+03 E0= -.89148604E+03  d E =-.357819E-19  mag=     3.0000
   1 F= -.89132750E+03 E0= -.89132750E+03  d E =-.227045E-88  mag=     3.0000
   1 F= -.89146931E+03 E0= -.89146931E+03  d E =-.345155E-16  mag=     3.0000

       N       E                     dE             d eps       ncg     rms          rms(c)
DAV:   1    -0.891469240358E+03   -0.89147E+03   -0.29847E-03  1328   0.136E-01    0.580E-02
DAV:   2    -0.891469289432E+03   -0.49075E-04   -0.49579E-04  1056   0.105E-01    0.531E-02
DAV:   3    -0.891469314832E+03   -0.25400E-04   -0.25107E-04   992   0.658E-02
   1 F= -.89146931E+03 E0= -.89146931E+03  d E =-.345155E-16  mag=     3.0000

  free  energy   TOTEN  =      -891.46931483 eV
  energy  without entropy=     -891.46931483  energy(sigma->0) =     -891.46931483
```

It has 3 electrons more than the nominal charges would give. It started from PET-MAD's structure, with the bonds round one or two ions bent to hold the extra charge, slightly shaken. In 16 steps F fell by 1.84 eV, E0 ended at −891.4693 eV, and the largest force ended at 0.292 eV/Å. The cell's moment is 3.00 μB, against 0.00 without the defect. The relaxation and the second sampling of k took 202 min of wall time on 16 CPU cores.

Its atoms are O 1 to 12, F 13 to 84, Ca 85 to 96, Cr 97 to 105 and Ga 106 to 112. These are the relaxed atoms nearest to the defect, and any others that moved far, with the moments that VASP found in their spheres.

| Atom | From the defect (Å) | Offset x, y, z (Å) | Moved (Å) | Moment (μB) |
|---|---|---|---|---|
| Cr101 (the defect's) | 0.00 | 0.00 0.00 0.00 | 0.06 | 2.69 |
| F47 | 1.85 | 1.13 1.39 −0.45 | 0.03 | 0.03 |
| F81 | 1.87 | −0.75 −0.08 −1.71 | 0.02 | 0.02 |
| F76 | 1.90 | 1.26 −1.33 −0.51 | 0.04 | 0.00 |
| F64 | 1.93 | −1.45 1.14 0.59 | 0.05 | 0.01 |
| F56 | 1.97 | 0.66 −0.08 1.86 | 0.06 | 0.01 |
| F25 | 1.98 | −1.32 −1.38 0.52 | 0.03 | 0.00 |
| Ga109 | 2.99 | −2.82 −0.16 0.98 | 0.03 | 0.00 |
| Ca85 | 3.43 | −0.53 −1.82 2.87 | 0.01 | 0.00 |
| F67 | 3.49 | −3.40 −0.08 −0.77 | 0.01 | 0.00 |
| O6 | 3.51 | 1.44 0.86 −3.08 | 0.01 | 0.28 |
| F53 | 3.59 | 0.89 −3.08 1.61 | 0.02 | −0.01 |
| Cr102 | 3.59 | 2.18 −2.84 0.22 | 0.03 | −2.70 |
| F23 | 3.60 | −2.30 −0.39 2.74 | 0.02 | 0.00 |

These pairs are much closer than any of their kind in the perfect crystal: Cr–Ga at 2.99 Å and Cr–Cr at 3.59 Å.

VASP's levels round the last filled one were these, in eV.

```
 spin component 1
 k-point     1 :       0.2300    0.2700    0.2500
  band No.  band energies     occupation
    453      -0.7307      1.00000
    454      -0.6886      1.00000
    455      -0.3395      1.00000
    456      -0.3214      1.00000
    457      -0.2711      1.00000
    458      -0.2577      1.00000
    459       1.2522      0.00000
    460       1.2970      0.00000
    461       1.5165      0.00000
    462       1.5396      0.00000
    463       2.2685      0.00000
    464       2.2969      0.00000
 spin component 2
 k-point     1 :       0.2300    0.2700    0.2500
  band No.  band energies     occupation
    450      -0.8040      1.00000
    451      -0.7759      1.00000
    452      -0.3267      1.00000
    453      -0.3050      1.00000
    454      -0.2617      1.00000
    455      -0.2379      1.00000
    456       1.2877      0.00000
    457       1.3181      0.00000
    458       1.5467      0.00000
    459       1.5858      0.00000
    460       2.2385      0.00000
    461       2.2775      0.00000
```

The mean potential at the atoms differs from the perfect cell's so that −0.036 eV is added to each, and the perfect cell's highest filled level, −0.281 eV, is taken away. The shares are from VASP's projections on the atoms.

| Spin | Band | Level (eV) | Filling | Atoms spanned | Largest shares |
|---|---|---|---|---|---|
| up | 458 | −0.01 | 1.00 | 2.1 | O2 49%, O1 49% |
| up | 459 | 1.50 | 0.00 | 2 | Cr98 66%, O3 26%, F21 4% |
| down | 455 | 0.01 | 1.00 | 2.1 | O11 49%, O10 49% |
| down | 456 | 1.53 | 0.00 | 2 | Cr105 66%, O12 26%, F75 4% |

E_defect − E_perfect = −891.4693 − (−887.9496) = −3.520 eV.

With the second sampling of k the same atoms gave this.

```
   1 F= -.89148258E+03 E0= -.89148258E+03  d E =-.351543E-21  mag=     3.0000
```

There the difference is −891.4826 − (−887.9634) = −3.519 eV. The error bar is √(0.001² + 0.023²), which is rounded to 0.02 eV.

Against the pure elements, with E_F = 0, E_f = −3.520 − (−12.113) + (−11.032) = −2.44 ± 0.02 eV. It becomes −2.44 − (−11.35) + (−8.79) = 0.11 eV when F-rich and −2.44 − (−7.91) + (−5.36) = 0.11 eV when F-poor.

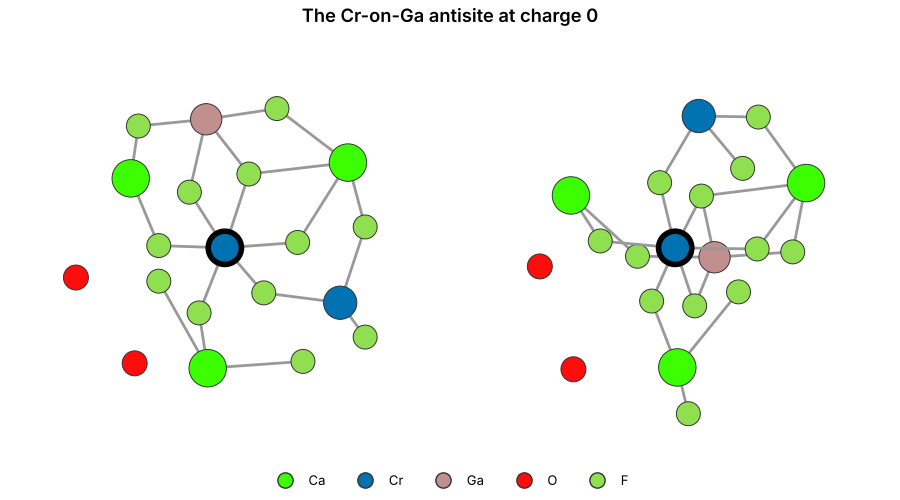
The relaxed atoms within 3.9 Å of the Cr-on-Ga antisite at charge 0, in two views. The defect's own atom has a thick black ring. No atom here has moved over 0.1 Å.

#### The Ga-on-Cr antisite, on site Cr1

##### Charge 0

VASP printed this energy after each step of the relaxation, in eV, and then these last iterations.

```
   1 F= -.88097483E+03 E0= -.88097483E+03  d E =-.870794E-58  mag=     3.0000
   1 F= -.88378078E+03 E0= -.88378078E+03  d E =-.883781E+03  mag=     3.0000
   2 F= -.88418516E+03 E0= -.88418516E+03  d E =-.884185E+03  mag=     3.0000
   3 F= -.88427123E+03 E0= -.88427123E+03  d E =-.884271E+03  mag=     3.0000
   4 F= -.88430073E+03 E0= -.88430073E+03  d E =-.884301E+03  mag=     3.0000
   5 F= -.88431493E+03 E0= -.88431493E+03  d E =-.884315E+03  mag=     3.0000
   6 F= -.88432264E+03 E0= -.88432264E+03  d E =-.884323E+03  mag=     3.0000
   7 F= -.88432423E+03 E0= -.88432423E+03  d E =-.884324E+03  mag=     3.0000
   8 F= -.88431317E+03 E0= -.88431317E+03  d E =-.884313E+03  mag=     3.0000
   9 F= -.88270667E+03 E0= -.88270667E+03  d E =-.882707E+03  mag=     3.0000
  10 F= -.88428785E+03 E0= -.88428785E+03  d E =-.884288E+03  mag=     3.0000
  11 F= -.88430971E+03 E0= -.88430971E+03  d E =-.884310E+03  mag=     3.0000
  12 F= -.88430863E+03 E0= -.88430863E+03  d E =-.884309E+03  mag=     3.0000
  13 F= -.88431883E+03 E0= -.88431883E+03  d E =-.884319E+03  mag=     3.0000
   1 F= -.88431974E+03 E0= -.88431974E+03  d E =-.586016E-22  mag=     3.0000

       N       E                     dE             d eps       ncg     rms          rms(c)
DAV:   1    -0.884319733077E+03   -0.88432E+03   -0.24804E-04  1008   0.321E-02    0.281E-02
DAV:   2    -0.884319742730E+03   -0.96530E-05   -0.46770E-05   984   0.272E-02    0.227E-02
DAV:   3    -0.884319744971E+03   -0.22409E-05   -0.22074E-05   968   0.171E-02
   1 F= -.88431974E+03 E0= -.88431974E+03  d E =-.586016E-22  mag=     3.0000

  free  energy   TOTEN  =      -884.31974497 eV
  energy  without entropy=     -884.31974497  energy(sigma->0) =     -884.31974497
```

It has 3 holes more than the nominal charges would give. It started from PET-MAD's structure, with the bonds round one or two ions bent to hold the extra charge, slightly shaken. In 15 steps F fell by 3.34 eV, E0 ended at −884.3197 eV, and the largest force ended at 0.215 eV/Å. The cell's moment is 3.00 μB, against 0.00 without the defect. The relaxation and the second sampling of k took 73 min of wall time on 16 CPU cores.

Its atoms are O 1 to 12, F 13 to 84, Ca 85 to 96, Cr 97 to 103 and Ga 104 to 112. These are the relaxed atoms nearest to the defect, and any others that moved far, with the moments that VASP found in their spheres.

| Atom | From the defect (Å) | Offset x, y, z (Å) | Moved (Å) | Moment (μB) |
|---|---|---|---|---|
| Ga104 (the defect's) | 0.00 | 0.00 0.00 0.00 | 0.01 | 0.00 |
| F26 | 1.86 | 0.86 −1.55 0.55 | 0.02 | 0.00 |
| F16 | 1.89 | 1.02 1.22 1.03 | 0.04 | 0.00 |
| F17 | 1.90 | −1.29 −0.21 1.38 | 0.02 | 0.00 |
| F40 | 1.90 | −0.95 1.49 −0.71 | 0.03 | 0.00 |
| F37 | 1.93 | −1.02 −1.18 −1.14 | 0.01 | 0.00 |
| F32 | 1.95 | 1.15 0.13 −1.58 | 0.03 | 0.00 |
| Ca87 | 3.20 | −0.64 −3.14 0.04 | 0.02 | 0.00 |
| Ca88 | 3.38 | −0.13 −1.00 −3.23 | 0.02 | 0.00 |
| F67 | 3.40 | 1.62 2.82 −1.01 | 0.02 | 0.00 |
| F20 | 3.54 | −1.54 2.77 1.58 | 0.01 | 0.00 |
| Ga109 | 3.57 | 2.20 2.72 0.74 | 0.02 | 0.00 |
| Ga112 | 3.60 | −2.14 2.88 −0.26 | 0.02 | 0.00 |
| F21 | 3.76 | 3.17 −0.69 1.89 | 0.02 | 0.02 |

VASP's levels round the last filled one were these, in eV.

```
 spin component 1
 k-point     1 :       0.2300    0.2700    0.2500
  band No.  band energies     occupation
    452      -0.8610      1.00000
    453      -0.8384      1.00000
    454      -0.4166      1.00000
    455      -0.3912      1.00000
    456      -0.3600      1.00000
    457      -0.3270      1.00000
    458       1.2099      0.00000
    459       1.2372      0.00000
    460       1.4590      0.00000
    461       1.4946      0.00000
    462       2.1780      0.00000
    463       2.1903      0.00000
 spin component 2
 k-point     1 :       0.2300    0.2700    0.2500
  band No.  band energies     occupation
    449      -0.8729      1.00000
    450      -0.8494      1.00000
    451      -0.4078      1.00000
    452      -0.3953      1.00000
    453      -0.3392      1.00000
    454      -0.3312      1.00000
    455       1.2030      0.00000
    456       1.2095      0.00000
    457       1.4567      0.00000
    458       1.4789      0.00000
    459       2.1865      0.00000
    460       2.2109      0.00000
```

The mean potential at the atoms differs from the perfect cell's so that +0.036 eV is added to each, and the perfect cell's highest filled level, −0.281 eV, is taken away. The shares are from VASP's projections on the atoms.

| Spin | Band | Level (eV) | Filling | Atoms spanned | Largest shares |
|---|---|---|---|---|---|
| up | 457 | −0.01 | 1.00 | 2.1 | O8 49%, O7 49% |
| up | 458 | 1.53 | 0.00 | 2 | Cr97 66%, O3 26%, F21 4% |
| down | 454 | −0.01 | 1.00 | 2.1 | O11 49%, O10 49% |
| down | 455 | 1.52 | 0.00 | 2 | Cr99 66%, O6 26%, F39 4% |

E_defect − E_perfect = −884.3197 − (−887.9496) = 3.630 eV.

With the second sampling of k the same atoms gave this.

```
   1 F= -.88433354E+03 E0= -.88433354E+03  d E =-.243525E-96  mag=     3.0000
```

There the difference is −884.3335 − (−887.9634) = 3.630 eV. The error bar is √(0.000² + 0.011²), which is rounded to 0.01 eV.

Against the pure elements, with E_F = 0, E_f = 3.630 + (−12.113) − (−11.032) = 2.55 ± 0.01 eV. It becomes 2.55 + (−11.35) − (−8.79) = 0.00 eV when F-rich and 2.55 + (−7.91) − (−5.36) = 0.00 eV when F-poor.

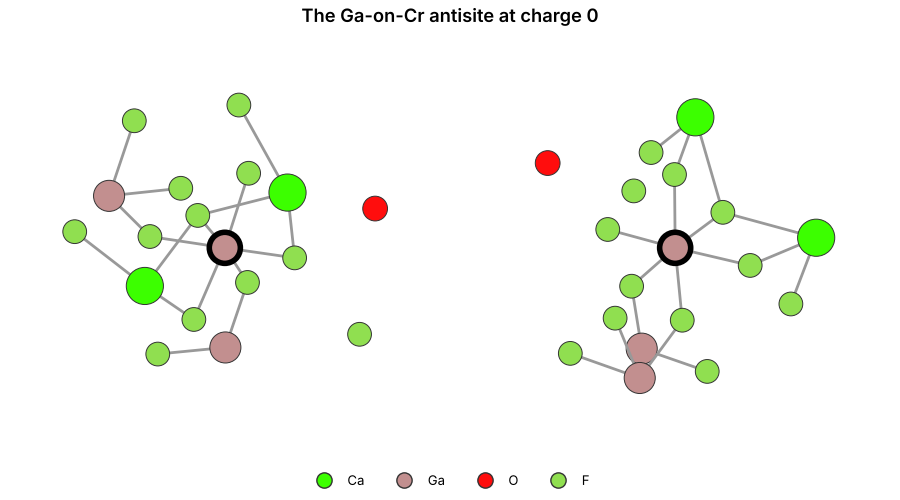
The relaxed atoms within 3.9 Å of the Ga-on-Cr antisite at charge 0, in two views. The defect's own atom has a thick black ring. No atom here has moved over 0.1 Å.

#### The O interstitial, from void 1

##### Charge 0

VASP printed this energy after each step of the relaxation, in eV, and then these last iterations.

```
   1 F= -.89079498E+03 E0= -.89079354E+03  d E =-.289157E-02  mag=    -1.9981
   1 F= -.89182976E+03 E0= -.89182976E+03  d E =-.891830E+03  mag=    -2.0088
   2 F= -.89205124E+03 E0= -.89205124E+03  d E =-.892051E+03  mag=    -2.0046
   3 F= -.89212062E+03 E0= -.89212062E+03  d E =-.892121E+03  mag=    -1.9960
   4 F= -.89215814E+03 E0= -.89215814E+03  d E =-.892158E+03  mag=    -1.9999
   5 F= -.89217299E+03 E0= -.89217299E+03  d E =-.892173E+03  mag=    -2.0000
   6 F= -.89217910E+03 E0= -.89217910E+03  d E =-.892179E+03  mag=    -2.0000
   7 F= -.89218178E+03 E0= -.89218178E+03  d E =-.892182E+03  mag=    -1.9999
   8 F= -.89218338E+03 E0= -.89218338E+03  d E =-.892183E+03  mag=    -1.9999
   9 F= -.89218476E+03 E0= -.89218476E+03  d E =-.892185E+03  mag=    -1.9993
  10 F= -.89218561E+03 E0= -.89218561E+03  d E =-.892186E+03  mag=    -1.9996
  11 F= -.89218657E+03 E0= -.89218657E+03  d E =-.892187E+03  mag=    -2.0000
  12 F= -.89218647E+03 E0= -.89218647E+03  d E =-.892186E+03  mag=    -2.0000
  13 F= -.89218888E+03 E0= -.89218888E+03  d E =-.892189E+03  mag=    -1.9999
  14 F= -.89218787E+03 E0= -.89218787E+03  d E =-.892188E+03  mag=    -2.0001
  15 F= -.89219005E+03 E0= -.89219005E+03  d E =-.892190E+03  mag=    -2.0002
  16 F= -.89218993E+03 E0= -.89218993E+03  d E =-.892190E+03  mag=    -2.0000
   1 F= -.89219102E+03 E0= -.89219102E+03  d E =-.268208E-74  mag=    -2.0000

       N       E                     dE             d eps       ncg     rms          rms(c)
...
DAV:   2    -0.892248414956E+03    0.39214E-01   -0.27459E-01  2552   0.186E+00    0.138E+00
DAV:   3    -0.892213294345E+03    0.35121E-01   -0.52205E-02  2864   0.851E-01    0.885E-01
DAV:   4    -0.892197746857E+03    0.15547E-01   -0.29576E-02  2880   0.637E-01    0.502E-01
DAV:   5    -0.892191721994E+03    0.60249E-02   -0.15264E-02  2856   0.454E-01    0.219E-01
DAV:   6    -0.892191061558E+03    0.66044E-03   -0.67074E-03  2832   0.206E-01    0.134E-01
DAV:   7    -0.892191023492E+03    0.38067E-04   -0.15582E-03  1608   0.102E-01
   1 F= -.89219102E+03 E0= -.89219102E+03  d E =-.268208E-74  mag=    -2.0000

  free  energy   TOTEN  =      -892.19102349 eV
  energy  without entropy=     -892.19102349  energy(sigma->0) =     -892.19102349
```

It has 2 holes more than the nominal charges would give. It started from PET-MAD's structure, with the bonds round one or two ions bent to hold the extra charge, slightly shaken. In 18 steps F fell by 1.40 eV, E0 ended at −892.1910 eV, and the largest force ended at 0.052 eV/Å. The cell's moment is −2.00 μB, against 0.00 without the defect. The relaxation and the second sampling of k took 78 min of wall time on 16 CPU cores.

Its atoms are O 1 to 13, F 14 to 85, Ca 86 to 97, Cr 98 to 105 and Ga 106 to 113. These are the relaxed atoms nearest to the defect, and any others that moved far, with the moments that VASP found in their spheres.

| Atom | From the defect (Å) | Offset x, y, z (Å) | Moved (Å) | Moment (μB) |
|---|---|---|---|---|
| O13 (the defect's) | 0.00 | 0.00 0.00 0.00 |  | −0.35 |
| O1 | 1.30 | −0.81 −1.02 0.02 | 0.18 | −0.01 |
| O2 | 2.18 | −0.27 −2.17 0.00 | 0.25 | 0.36 |
| F24 | 2.63 | 1.77 1.43 −1.31 | 0.15 | 0.00 |
| F17 | 2.72 | 0.04 0.12 −2.72 | 0.05 | −0.01 |
| Ca93 | 2.73 | −1.06 2.45 −0.56 | 0.11 | 0.00 |
| F20 | 2.79 | 2.61 −0.28 0.95 | 0.06 | 0.01 |
| F15 | 2.80 | −2.56 1.03 0.49 | 0.10 | 0.01 |
| F37 | 2.97 | 0.70 −1.43 2.50 | 0.03 | −0.01 |
| F22 | 3.40 | 2.18 −1.83 −1.86 | 0.04 | 0.02 |
| F44 | 3.40 | 0.09 2.40 2.42 | 0.04 | 0.00 |
| F18 | 3.52 | −2.28 −1.28 −2.35 | 0.08 | −0.01 |
| Ca86 | 3.66 | 3.47 −0.06 −1.16 | 0.03 | 0.00 |
| Ga110 | 3.67 | 1.22 1.61 −3.06 | 0.06 | 0.00 |

VASP's levels round the last filled one were these, in eV.

```
 spin component 1
 k-point     1 :       0.2300    0.2700    0.2500
  band No.  band energies     occupation
    453      -0.8189      1.00000
    454      -0.7751      1.00000
    455      -0.7615      1.00000
    456      -0.7468      1.00000
    457      -0.3252      1.00000
    458      -0.2601      1.00000
    459       0.9782      0.00000
    460       1.2934      0.00000
    461       1.3844      0.00000
    462       1.5614      0.00000
    463       1.6349      0.00000
    464       2.2468      0.00000
 spin component 2
 k-point     1 :       0.2300    0.2700    0.2500
  band No.  band energies     occupation
    455      -0.7793      1.00000
    456      -0.7543      1.00000
    457      -0.2979      1.00000
    458      -0.2752      1.00000
    459      -0.2354      1.00000
    460      -0.2165      1.00000
    461       1.1062      0.00000
    462       1.2650      0.00000
    463       1.3239      0.00000
    464       1.5182      0.00000
    465       1.5760      0.00000
    466       2.2695      0.00000
```

The mean potential at the atoms differs from the perfect cell's so that −0.023 eV is added to each, and the perfect cell's highest filled level, −0.281 eV, is taken away. The shares are from VASP's projections on the atoms.

| Spin | Band | Level (eV) | Filling | Atoms spanned | Largest shares |
|---|---|---|---|---|---|
| up | 458 | 0.00 | 1.00 | 2.1 | O8 49%, O7 49% |
| up | 459 | 1.24 | 0.00 | 2.7 | O13 48%, O1 33%, O2 15% |
| down | 460 | 0.04 | 1.00 | 2.1 | O11 49%, O10 49% |
| down | 461 | 1.36 | 0.00 | 2.6 | O2 52%, O1 31%, O13 12% |

E_defect − E_perfect = −892.1910 − (−887.9496) = −4.241 eV.

With the second sampling of k the same atoms gave this.

```
   1 F= -.89220507E+03 E0= -.89220507E+03  d E =-.810238E-90  mag=    -1.9999
```

There the difference is −892.2051 − (−887.9634) = −4.242 eV. The error bar is √(0.000² + 0.001²), which is rounded to 0.01 eV.

Against the pure elements, with E_F = 0, E_f = −4.241 − (−5.676) = 1.43 ± 0.01 eV. It becomes 1.43 − (0.09) = 1.34 eV when F-rich and 1.43 − (0.09) = 1.34 eV when F-poor.

#### The O-on-F antisite, on site F32

##### Charge 0

VASP printed this energy after each step of the relaxation, in eV, and then these last iterations.

```
   1 F= -.88730289E+03 E0= -.88730289E+03  d E =-.309082E-40  mag=    -1.0000
   1 F= -.88747630E+03 E0= -.88747630E+03  d E =-.887476E+03  mag=    -1.0000
   2 F= -.88757397E+03 E0= -.88757397E+03  d E =-.887574E+03  mag=    -1.0000
   3 F= -.88758682E+03 E0= -.88758682E+03  d E =-.887587E+03  mag=    -1.0000
   4 F= -.88759463E+03 E0= -.88759463E+03  d E =-.887595E+03  mag=    -1.0000
   5 F= -.88759589E+03 E0= -.88759589E+03  d E =-.887596E+03  mag=    -1.0000
   6 F= -.88759641E+03 E0= -.88759641E+03  d E =-.887596E+03  mag=    -1.0000
   7 F= -.88670902E+03 E0= -.88670902E+03  d E =-.886709E+03  mag=    -1.0000
   8 F= -.88757946E+03 E0= -.88757946E+03  d E =-.887579E+03  mag=    -1.0000
   9 F= -.88758399E+03 E0= -.88758399E+03  d E =-.887584E+03  mag=    -1.0000
  10 F= -.88759899E+03 E0= -.88759899E+03  d E =-.887599E+03  mag=    -1.0000
  11 F= -.88760530E+03 E0= -.88760530E+03  d E =-.887605E+03  mag=    -1.0000
  12 F= -.88760002E+03 E0= -.88760002E+03  d E =-.887600E+03  mag=    -1.0000
  13 F= -.88759698E+03 E0= -.88759698E+03  d E =-.887597E+03  mag=    -1.0000
  14 F= -.88757786E+03 E0= -.88757786E+03  d E =-.887578E+03  mag=    -1.0000
  15 F= -.88752209E+03 E0= -.88752209E+03  d E =-.887522E+03  mag=    -1.0000
  16 F= -.88759602E+03 E0= -.88759602E+03  d E =-.887596E+03  mag=    -1.0000
  17 F= -.88759055E+03 E0= -.88759055E+03  d E =-.887591E+03  mag=    -1.0000
  18 F= -.88759922E+03 E0= -.88759922E+03  d E =-.887599E+03  mag=    -1.0000
   1 F= -.88760164E+03 E0= -.88760164E+03  d E =-.261607E-24  mag=    -1.0000

       N       E                     dE             d eps       ncg     rms          rms(c)
DAV:   1    -0.887601624544E+03   -0.88760E+03   -0.34719E-04   984   0.449E-02    0.479E-02
DAV:   2    -0.887601632050E+03   -0.75056E-05   -0.84166E-05   960   0.425E-02    0.422E-02
DAV:   3    -0.887601636146E+03   -0.40968E-05   -0.40615E-05   960   0.253E-02
   1 F= -.88760164E+03 E0= -.88760164E+03  d E =-.261607E-24  mag=    -1.0000

  free  energy   TOTEN  =      -887.60163615 eV
  energy  without entropy=     -887.60163615  energy(sigma->0) =     -887.60163615
```

It has 1 hole more than the nominal charges would give. It started from PET-MAD's structure, with the bonds round one or two ions bent to hold the extra charge, slightly shaken. In 20 steps F fell by 0.30 eV, E0 ended at −887.6016 eV, and the largest force ended at 0.212 eV/Å. The cell's moment is −1.00 μB, against 0.00 without the defect. The relaxation and the second sampling of k took 162 min of wall time on 16 CPU cores.

Its atoms are O 1 to 13, F 14 to 84, Ca 85 to 96, Cr 97 to 104 and Ga 105 to 112. These are the relaxed atoms nearest to the defect, and any others that moved far, with the moments that VASP found in their spheres.

| Atom | From the defect (Å) | Offset x, y, z (Å) | Moved (Å) | Moment (μB) |
|---|---|---|---|---|
| O7 (the defect's) | 0.00 | 0.00 0.00 0.00 | 0.10 | −0.37 |
| Cr103 | 1.70 | −0.84 1.38 −0.52 | 0.12 | 2.25 |
| Ca96 | 2.33 | −1.51 −1.70 −0.52 | 0.03 | 0.00 |
| F55 | 2.55 | −1.91 0.26 −1.67 | 0.03 | 0.01 |
| F71 | 2.65 | −2.16 1.28 0.83 | 0.03 | 0.01 |
| F15 | 2.69 | 0.23 1.62 −2.13 | 0.06 | 0.00 |
| F35 | 2.72 | 0.14 2.67 0.52 | 0.04 | 0.01 |
| F40 | 2.83 | 2.32 0.77 1.41 | 0.06 | −0.02 |
| O12 | 2.98 | −0.17 0.26 2.96 | 0.09 | −0.85 |
| O1 | 3.23 | 1.92 −0.60 −2.53 | 0.14 | 0.81 |
| F69 | 3.45 | −2.42 −1.77 1.70 | 0.04 | −0.01 |
| F31 | 3.46 | −0.77 −1.96 −2.75 | 0.01 | 0.01 |
| O6 | 3.47 | 2.14 −1.79 2.05 | 0.06 | 0.28 |
| F37 | 3.55 | 3.44 −0.88 −0.10 | 0.03 | −0.02 |

VASP's levels round the last filled one were these, in eV.

```
 spin component 1
 k-point     1 :       0.2300    0.2700    0.2500
  band No.  band energies     occupation
    450      -0.7967      1.00000
    451      -0.4532      1.00000
    452      -0.3860      1.00000
    453      -0.3668      1.00000
    454      -0.3021      1.00000
    455       0.3757      1.00000
    456       1.2472      0.00000
    457       1.2510      0.00000
    458       1.5169      0.00000
    459       1.5182      0.00000
    460       1.6128      0.00000
    461       2.2330      0.00000
 spin component 2
 k-point     1 :       0.2300    0.2700    0.2500
  band No.  band energies     occupation
    451      -0.8253      1.00000
    452      -0.8225      1.00000
    453      -0.3679      1.00000
    454      -0.3450      1.00000
    455      -0.2973      1.00000
    456      -0.2812      1.00000
    457       1.2589      0.00000
    458       1.2728      0.00000
    459       1.5091      0.00000
    460       1.5157      0.00000
    461       2.2240      0.00000
    462       2.2282      0.00000
```

The mean potential at the atoms differs from the perfect cell's so that +0.003 eV is added to each, and the perfect cell's highest filled level, −0.281 eV, is taken away. The shares are from VASP's projections on the atoms.

| Spin | Band | Level (eV) | Filling | Atoms spanned | Largest shares |
|---|---|---|---|---|---|
| up | 455 | 0.66 | 1.00 | 2.3 | O7 47%, Cr103 46% |
| up | 456 | 1.53 | 0.00 | 2 | Cr98 65%, O3 26%, F22 4% |
| down | 456 | 0.00 | 1.00 | 2.1 | O5 49%, O4 49% |
| down | 457 | 1.54 | 0.00 | 2 | Cr104 66%, O13 26%, F75 4% |

E_defect − E_perfect = −887.6016 − (−887.9496) = 0.348 eV.

With the second sampling of k the same atoms gave this.

```
   1 F= -.88761494E+03 E0= -.88761494E+03  d E =-.125569E-91  mag=    -1.0000
```

There the difference is −887.6149 − (−887.9634) = 0.348 eV. The error bar is √(0.000² + 0.010²), which is rounded to 0.01 eV.

Against the pure elements, with E_F = 0, E_f = 0.348 − (−5.676) + (−2.857) = 3.17 ± 0.01 eV. It becomes 3.17 − (0.09) + (−0.79) = 2.28 eV when F-rich and 3.17 − (0.09) + (−1.94) = 1.14 eV when F-poor.

#### The F vacancy, on site F32

##### Charge +1

VASP printed this energy after each step of the relaxation, in eV, and then these last iterations.

```
   1 F= -.88089283E+03 E0= -.88089283E+03  d E =-.170822E-15  mag=    -0.0009
   1 F= -.88173425E+03 E0= -.88173425E+03  d E =-.881734E+03  mag=     0.0014
   2 F= -.88182126E+03 E0= -.88182126E+03  d E =-.881821E+03  mag=    -0.0001
   3 F= -.88187360E+03 E0= -.88187360E+03  d E =-.881874E+03  mag=    -0.0000
   4 F= -.88188687E+03 E0= -.88188687E+03  d E =-.881887E+03  mag=     0.0005
   5 F= -.88189637E+03 E0= -.88189637E+03  d E =-.881896E+03  mag=    -0.0002
   6 F= -.88190102E+03 E0= -.88190102E+03  d E =-.881901E+03  mag=    -0.0000
   7 F= -.88190408E+03 E0= -.88190408E+03  d E =-.881904E+03  mag=    -0.0001
   8 F= -.88190656E+03 E0= -.88190656E+03  d E =-.881907E+03  mag=     0.0000
   9 F= -.88190803E+03 E0= -.88190803E+03  d E =-.881908E+03  mag=     0.0003
  10 F= -.88190896E+03 E0= -.88190896E+03  d E =-.881909E+03  mag=     0.0000
  11 F= -.88191130E+03 E0= -.88191130E+03  d E =-.881911E+03  mag=     0.0001
  12 F= -.88191297E+03 E0= -.88191297E+03  d E =-.881913E+03  mag=    -0.0001
  13 F= -.88191255E+03 E0= -.88191255E+03  d E =-.881913E+03  mag=    -0.0002
  14 F= -.88191449E+03 E0= -.88191449E+03  d E =-.881914E+03  mag=    -0.0001
  15 F= -.88191186E+03 E0= -.88191186E+03  d E =-.881912E+03  mag=     0.0004
  16 F= -.88191483E+03 E0= -.88191483E+03  d E =-.881915E+03  mag=    -0.0000
  17 F= -.88191350E+03 E0= -.88191350E+03  d E =-.881913E+03  mag=     0.0002
   1 F= -.88191557E+03 E0= -.88191557E+03  d E =-.164064E-95  mag=     0.0000

       N       E                     dE             d eps       ncg     rms          rms(c)
...
DAV:   5    -0.881922834572E+03   -0.11774E-01   -0.18472E-01  2544   0.103E+00    0.772E-01
DAV:   6    -0.881920144419E+03    0.26902E-02   -0.31698E-02  3376   0.428E-01    0.530E-01
DAV:   7    -0.881916753991E+03    0.33904E-02   -0.15560E-02  2704   0.317E-01    0.263E-01
DAV:   8    -0.881916172842E+03    0.58115E-03   -0.26854E-03  2224   0.173E-01    0.176E-01
DAV:   9    -0.881915644626E+03    0.52822E-03   -0.25867E-03  2120   0.204E-01    0.108E-01
DAV:  10    -0.881915566007E+03    0.78619E-04   -0.97786E-04  1496   0.128E-01
   1 F= -.88191557E+03 E0= -.88191557E+03  d E =-.164064E-95  mag=     0.0000

  free  energy   TOTEN  =      -881.91556601 eV
  energy  without entropy=     -881.91556601  energy(sigma->0) =     -881.91556601
```

At this charge every ion could keep its nominal one. It started from the perfect crystal's positions, slightly shaken. In 19 steps F fell by 1.02 eV, E0 ended at −881.9156 eV, and the largest force ended at 0.102 eV/Å. The cell's moment is 0.00 μB, against 0.00 without the defect. The relaxation and the second sampling of k took 66 min of wall time on 16 CPU cores.

Its atoms are O 1 to 12, F 13 to 83, Ca 84 to 95, Cr 96 to 103 and Ga 104 to 111. These are the relaxed atoms nearest to the defect, and any others that moved far, with the moments that VASP found in their spheres.

| Atom | From the defect (Å) | Offset x, y, z (Å) | Moved (Å) | Moment (μB) |
|---|---|---|---|---|
| Cr102 | 2.07 | −0.81 1.82 −0.55 | 0.26 | 2.69 |
| F54 | 2.07 | −1.44 0.29 −1.46 | 0.51 | 0.01 |
| Ca95 | 2.43 | −1.57 −1.77 −0.55 | 0.20 | 0.00 |
| F70 | 2.55 | −1.96 1.39 0.86 | 0.20 | 0.02 |
| F39 | 2.70 | 2.22 0.85 1.28 | 0.10 | −0.02 |
| F14 | 2.75 | 0.41 1.80 −2.03 | 0.20 | 0.01 |
| O11 | 3.02 | −0.17 0.35 2.99 | 0.03 | −0.83 |
| F34 | 3.06 | 0.12 3.00 0.57 | 0.22 | 0.02 |
| O1 | 3.28 | 1.92 −0.55 −2.60 | 0.13 | 0.80 |
| O6 | 3.38 | 2.13 −1.69 2.02 | 0.03 | 0.28 |
| F68 | 3.41 | −2.44 −1.71 1.66 | 0.03 | −0.01 |
| F30 | 3.45 | −0.81 −1.90 −2.76 | 0.06 | 0.01 |
| F36 | 3.49 | 3.39 −0.82 −0.17 | 0.07 | −0.01 |
| F77 | 3.57 | −0.75 −3.42 0.71 | 0.05 | 0.00 |

VASP's levels round the last filled one were these, in eV.

```
 spin component 1
 k-point     1 :       0.2300    0.2700    0.2500
  band No.  band energies     occupation
    447      -0.7538      1.00000
    448      -0.7307      1.00000
    449      -0.5332      1.00000
    450      -0.4749      1.00000
    451      -0.2410      1.00000
    452      -0.1667      1.00000
    453       1.3614      0.00000
    454       1.3894      0.00000
    455       1.5933      0.00000
    456       1.6429      0.00000
    457       1.9544      0.00000
    458       2.1075      0.00000
 spin component 2
 k-point     1 :       0.2300    0.2700    0.2500
  band No.  band energies     occupation
    447      -0.6959      1.00000
    448      -0.6900      1.00000
    449      -0.4820      1.00000
    450      -0.4673      1.00000
    451      -0.2260      1.00000
    452      -0.1537      1.00000
    453       1.1012      0.00000
    454       1.2315      0.00000
    455       1.3951      0.00000
    456       1.4719      0.00000
    457       2.3416      0.00000
    458       2.3572      0.00000
```

The mean potential at the atoms differs from the perfect cell's so that +0.016 eV is added to each, and the perfect cell's highest filled level, −0.281 eV, is taken away. The shares are from VASP's projections on the atoms.

| Spin | Band | Level (eV) | Filling | Atoms spanned | Largest shares |
|---|---|---|---|---|---|
| up | 452 | 0.13 | 1.00 | 2.1 | O8 49%, O7 49% |
| up | 453 | 1.66 | 0.00 | 2 | Cr101 66%, O9 26%, F56 4% |
| down | 452 | 0.14 | 1.00 | 2.1 | O5 49%, O4 49% |
| down | 453 | 1.40 | 0.00 | 2 | Cr99 66%, O6 26%, F39 4% |

VASP's potentials at the atoms were these, in eV.

```
       1 -80.4473       2 -80.4524       3 -79.9792       4 -80.1445       5 -80.1349
       6 -80.2251       7 -80.1567       8 -80.1459       9 -80.0328      10 -80.4275
      11 -80.4189      12 -80.2040      13 -82.3542      14 -83.1902      15 -83.4506
      16 -82.8110      17 -82.2240      18 -83.0247      19 -82.5335      20 -82.7019
      21 -82.9807      22 -82.9119      23 -82.0195      24 -82.9040      25 -83.0120
      26 -81.7779      27 -82.0509      28 -82.6429      29 -82.4979      30 -83.4385
      31 -82.1541      32 -82.5928      33 -83.5461      34 -83.6749      35 -82.2005
      36 -83.2173      37 -82.4564      38 -82.6968      39 -83.2338      40 -82.7352
      41 -82.2079      42 -83.0794      43 -83.2881      44 -81.8490      45 -82.9539
      46 -82.2086      47 -83.5113      48 -82.3473      49 -82.5531      50 -83.4496
      51 -82.8702      52 -82.0906      53 -82.9769      54 -83.6779      55 -82.6146
      56 -83.0455      57 -83.8192      58 -82.1733      59 -82.8794      60 -83.0421
      61 -81.7579      62 -81.9350      63 -82.5859      64 -82.6073      65 -83.2910
      66 -82.1468      67 -82.5916      68 -83.5986      69 -83.0047      70 -82.9572
      71 -83.3125      72 -82.5312      73 -82.8736      74 -83.1992      75 -82.7309
      76 -82.2755      77 -83.2261      78 -83.3587      79 -81.8367      80 -81.8326
      81 -82.9019      82 -82.2198      83 -83.5109      84 -50.5726      85 -50.8793
      86 -50.7023      87 -50.7589      88 -50.9570      89 -50.6574      90 -51.0355
      91 -50.8449      92 -50.6483      93 -50.8800      94 -50.9362      95 -51.3490
      96-160.6469      97-163.8009      98-160.6899      99-164.0287     100-160.6544
     101-163.8310     102-161.8194     103-164.0030     104 -73.2827     105 -73.4959
     106 -73.4676     107 -73.1095     108 -73.2032     109 -73.2758     110 -73.4754
     111 -73.1538
```

The point-charge model gives +0.341 eV for the images. Beyond 5.50 Å the 63 far atoms' potentials differ from the model's by +0.016 V, with a scatter of 0.061 V. So E_corr = 0.341 − (+1)(0.016) = +0.325 eV.

E_defect − E_perfect = −881.9156 − (−887.9496) = 6.034 eV.

With the second sampling of k the same atoms gave this.

```
   1 F= -.88192986E+03 E0= -.88192986E+03  d E =-.457814E-82  mag=     0.0000
```

There the difference is −881.9299 − (−887.9634) = 6.034 eV. The error bar is √(0.000² + 0.061² + 0.002²), which is rounded to 0.06 eV.

Against the pure elements, with E_F = 0, E_f = 6.034 + (0.325) + (−2.857) + (+1)(−0.282) = 3.22 ± 0.06 eV. It becomes 3.22 + (−0.79) = 2.43 eV when F-rich and 3.22 + (−1.94) = 1.28 eV when F-poor.

### All the formation energies

| Defect | Charge | F-rich (eV) | F-poor (eV) | Error bar (eV) |
|---|---|---|---|---|
| Ca vacancy | −2 | 1.75 | 4.04 | 0.14 |
| Ca-on-Cr antisite | −1 | 0.80 | 1.94 | 0.09 |
| Cr-on-Ga antisite | 0 | 0.11 | 0.11 | 0.02 |
| Ga-on-Cr antisite | 0 | 0.00 | 0.00 | 0.01 |
| O interstitial | 0 | 1.34 | 1.34 | 0.01 |
| O-on-F antisite | 0 | 2.28 | 1.14 | 0.01 |
| F vacancy | +1 | 2.43 | 1.28 | 0.06 |

These are for a Fermi level at the valence band's top, and each grows by its charge times the Fermi level.

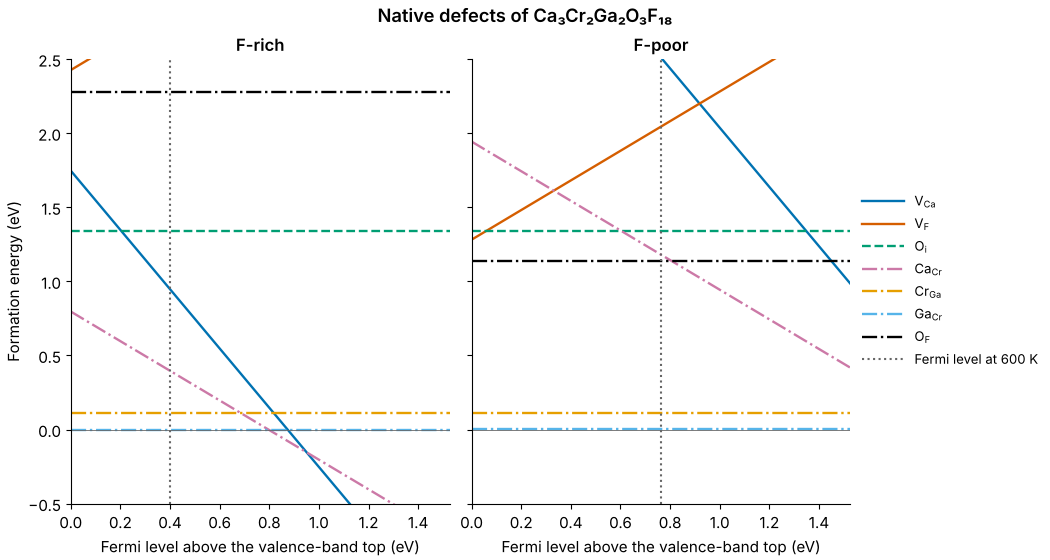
Each defect's formation energy against the Fermi level, in the lowest of the charge states that gave an energy, under F-rich and F-poor conditions. A line's slope is the charge, and a dot is a transition level. Vacancies (V) are solid, interstitials (i) dashed and antisites dash-dotted. The dotted line is the Fermi level at which the undoped crystal is neutral at 600 K. Lines above 2.5 eV or below −0.5 eV are cut off.

| Defect | Transition levels (eV above the valence band's top) |
|---|---|
| Ca vacancy | only −2 is known (no energy for charge −1 and 0) |
| Ca-on-Cr antisite | only −1 is known (no energy for charge −4, −3 and −2) |
| Cr-on-Ga antisite | only 0 is known (no energy for charge +3, +2 and +1) |
| Ga-on-Cr antisite | only 0 is known (no energy for charge −3, −2 and −1) |
| O interstitial | only 0 is known (no energy for charge −2 and −1) |
| O-on-F antisite | only 0 is known (no energy for charge −1) |
| F vacancy | only +1 is known (no energy for charge 0 and −1) |

The valence top is a level of single O ions. So where a host O holds a defect's carrier, a transition level within 0.1 eV of that edge is that of the host's own holes, which the defect hardly binds. Each charge's carriers may have ended on other ions, so such a level that skips a charge is no sign of a negative U.

The conduction bottom is a level of single Cr ions. So where a host Cr holds a defect's carrier, a transition level within 0.1 eV of that edge is that of the host's own electrons, which the defect hardly binds. Each charge's carriers may have ended on other ions, so such a level that skips a charge is no sign of a negative U.

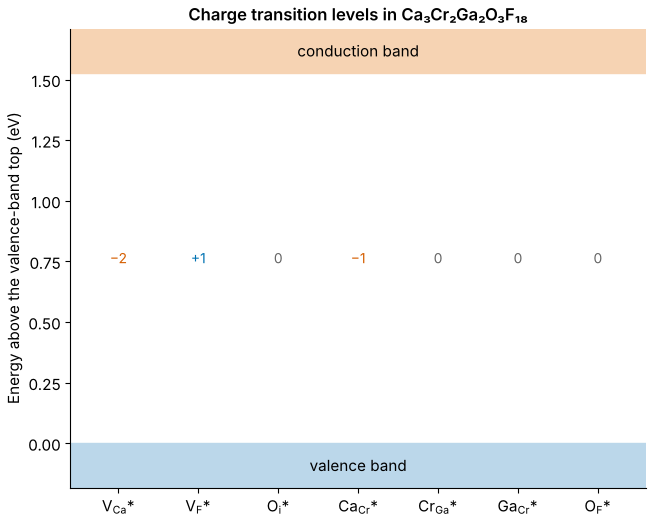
Each defect's transition levels in the gap, as black bars, with the charge that it takes for a Fermi level between them. Only some charges were tried, so a level can be missing, most of all for a dear defect. A defect without a bar keeps one of those charges across the gap, and a range too narrow for a label has none. A star marks one for which some charge gave no energy, so that its levels may be incomplete or misplaced.

### Disorder that keeps the composition

A set of defects that changes neither the composition nor the charge has an energy that depends on no chemical potential or band edge. Its members are far apart, and take the cheapest of their calculated charges that cancel, one for each kind. Where a charge gave no energy, that can force unlikely ones, and the sum is only an upper bound. In its error bar their changes with k add with their signs.

| Set | Defects | Their E_f against the pure elements (eV) | Sum (eV) | For each defect (eV) |
|---|---|---|---|---|
| Cr–Ga exchange | Cr-on-Ga antisite at 0, Ga-on-Cr antisite at 0 | (−2.44) + (2.55) | 0.11 ± 0.03 | 0.06 |

### A larger supercell

The error bars leave out the supercell's size, so the leading defects were relaxed again in 224 atoms, a cell with edges of 14.11, 15.46 and 16.23 Å. Only the directions in which it grew are tested. Each started from the smaller cell's displacements, with the k-point (0.230, 0.270, 0.250).

The perfect supercell's runs took 102 min of wall time on 60 CPU cores. VASP's last iterations for it, and its energy in eV, were these.

```
       N       E                     dE             d eps       ncg     rms          rms(c)
...
DAV:   9    -0.177595272343E+04    0.71621E-02   -0.12446E-02  5265   0.398E-01    0.192E-01
DAV:  10    -0.177594066910E+04    0.12054E-01   -0.69313E-03  4800   0.633E-01    0.144E-01
DAV:  11    -0.177593647935E+04    0.41897E-02   -0.21833E-02  5865   0.521E-01    0.167E-01
DAV:  12    -0.177593773607E+04   -0.12567E-02   -0.13396E-02  4140   0.219E-01    0.143E-01
DAV:  13    -0.177593685140E+04    0.88467E-03   -0.17164E-03  2865   0.233E-01    0.101E-01
DAV:  14    -0.177593652079E+04    0.33061E-03   -0.42769E-03  4080   0.251E-01
   1 F= -.17759365E+04 E0= -.17759365E+04  d E =-.132178E-50  mag=     0.0000

  free  energy   TOTEN  =     -1775.93652079 eV
  energy  without entropy=    -1775.93652079  energy(sigma->0) =    -1775.93652079
```

It printed this electrostatic potential at each atom, as an electron's energy in eV. Its atoms are O 1 to 24, F 25 to 168, Ca 169 to 192, Cr 193 to 208 and Ga 209 to 224.

```
       1 -80.2778       2 -80.2820       3 -80.1240       4 -80.2718       5 -80.2679
       6 -80.1192       7 -80.3004       8 -80.2988       9 -80.1243      10 -80.2829
      11 -80.2733      12 -80.1165      13 -80.2968      14 -80.2835      15 -80.1164
      16 -80.2727      17 -80.2696      18 -80.1205      19 -80.2963      20 -80.2944
      21 -80.1220      22 -80.2671      23 -80.2714      24 -80.1167      25 -82.2954
      26 -82.6702      27 -83.5197      28 -82.9965      29 -82.2611      30 -83.1441
      31 -82.6121      32 -82.7425      33 -83.1143      34 -82.8804      35 -82.2064
      36 -83.0362      37 -83.1894      38 -81.9203      39 -81.9718      40 -82.7835
      41 -82.3505      42 -83.4313      43 -82.2914      44 -82.6777      45 -83.5087
      46 -83.0012      47 -82.2608      48 -83.1451      49 -82.6136      50 -82.7478
      51 -83.1125      52 -82.8827      53 -82.2218      54 -83.0280      55 -83.1977
      56 -81.9205      57 -81.9678      58 -82.7918      59 -82.3495      60 -83.4253
      61 -82.3028      62 -82.6851      63 -83.5234      64 -83.0200      65 -82.2774
      66 -83.1481      67 -82.6184      68 -82.7521      69 -83.1297      70 -82.8909
      71 -82.2289      72 -83.0469      73 -83.1984      74 -81.9348      75 -81.9822
      76 -82.7842      77 -82.3528      78 -83.4334      79 -82.2959      80 -82.6936
      81 -83.5047      82 -83.0093      83 -82.2669      84 -83.1417      85 -82.6311
      86 -82.7548      87 -83.1200      88 -82.9001      89 -82.2325      90 -83.0348
      91 -83.2006      92 -81.9178      93 -81.9752      94 -82.7770      95 -82.3519
      96 -83.4321      97 -82.2860      98 -82.6816      99 -83.5127     100 -83.0026
     101 -82.2660     102 -83.1446     103 -82.6213     104 -82.7475     105 -83.1144
     106 -82.8963     107 -82.2252     108 -83.0250     109 -83.1861     110 -81.9136
     111 -81.9604     112 -82.7748     113 -82.3425     114 -83.4330     115 -82.2868
     116 -82.6747     117 -83.5103     118 -83.0138     119 -82.2606     120 -83.1461
     121 -82.6171     122 -82.7457     123 -83.1160     124 -82.8877     125 -82.2311
     126 -83.0395     127 -83.1955     128 -81.9170     129 -81.9726     130 -82.7854
     131 -82.3487     132 -83.4291     133 -82.2921     134 -82.6838     135 -83.5137
     136 -83.0049     137 -82.2667     138 -83.1401     139 -82.6166     140 -82.7516
     141 -83.1119     142 -82.8883     143 -82.2241     144 -83.0437     145 -83.1872
     146 -81.9203     147 -81.9766     148 -82.7817     149 -82.3511     150 -83.4313
     151 -82.2977     152 -82.6755     153 -83.5021     154 -82.9980     155 -82.2543
     156 -83.1371     157 -82.6153     158 -82.7374     159 -83.1021     160 -82.8860
     161 -82.2150     162 -83.0447     163 -83.1765     164 -81.9130     165 -81.9747
     166 -82.7885     167 -82.3524     168 -83.4216     169 -50.7716     170 -50.9852
     171 -50.7728     172 -50.7618     173 -50.9843     174 -50.7740     175 -50.7693
     176 -50.9870     177 -50.7835     178 -50.7760     179 -50.9860     180 -50.7736
     181 -50.7730     182 -50.9767     183 -50.7708     184 -50.7657     185 -50.9938
     186 -50.7748     187 -50.7647     188 -50.9938     189 -50.7710     190 -50.7572
     191 -50.9919     192 -50.7711     193-160.7747     194-163.9327     195-160.7784
     196-163.9287     197-160.7987     198-163.9357     199-160.7832     200-163.9271
     201-160.7794     202-163.9286     203-160.7734     204-163.9318     205-160.7779
     206-163.9327     207-160.7711     208-163.9262     209 -73.3953     210 -73.2899
     211 -73.4006     212 -73.2855     213 -73.3991     214 -73.2922     215 -73.3896
     216 -73.2880     217 -73.3908     218 -73.2797     219 -73.3957     220 -73.2868
     221 -73.4003     222 -73.2892     223 -73.4005     224 -73.2920
```

#### The Cr-on-Ga antisite at 0

VASP's energies, step by step, were these.

```
   1 F= -.17794396E+04 E0= -.17794396E+04  d E =-.348063E-68  mag=     3.0003
   1 F= -.17794557E+04 E0= -.17794557E+04  d E =-.177946E+04  mag=     3.0004
   2 F= -.17794739E+04 E0= -.17794739E+04  d E =-.177947E+04  mag=     2.9999
   3 F= -.17794751E+04 E0= -.17794751E+04  d E =-.177948E+04  mag=     2.9982
   4 F= -.17794755E+04 E0= -.17794755E+04  d E =-.177948E+04  mag=     3.0003
   5 F= -.17794754E+04 E0= -.17794754E+04  d E =-.177948E+04  mag=     3.0004
   6 F= -.17794761E+04 E0= -.17794761E+04  d E =-.177948E+04  mag=     3.0005
   7 F= -.17794748E+04 E0= -.17794748E+04  d E =-.177947E+04  mag=     2.9997
   8 F= -.17794766E+04 E0= -.17794766E+04  d E =-.177948E+04  mag=     2.9999
   9 F= -.17794724E+04 E0= -.17794724E+04  d E =-.177947E+04  mag=     2.9999
  10 F= -.17794768E+04 E0= -.17794768E+04  d E =-.177948E+04  mag=     3.0002
  11 F= -.17794760E+04 E0= -.17794760E+04  d E =-.177948E+04  mag=     2.9999
  12 F= -.17794771E+04 E0= -.17794771E+04  d E =-.177948E+04  mag=     3.0000
   1 F= -.17794742E+04 E0= -.17794742E+04  d E =-.135652E-34  mag=     3.0000

  free  energy   TOTEN  =     -1779.47415644 eV
  energy  without entropy=    -1779.47415644  energy(sigma->0) =    -1779.47415644
```

The difference from the perfect cell is −1779.4742 − (−1775.9365) = −3.538 eV. So the formation energy changes by (−3.538) − (−3.520) = −0.02 eV. The relaxation took 168 min of wall time on 60 CPU cores.

#### The Ga-on-Cr antisite at 0

VASP's energies, step by step, were these.

```
   1 F= -.17722176E+04 E0= -.17722176E+04  d E =-.921294E-62  mag=     3.0001
   1 F= -.17722812E+04 E0= -.17722812E+04  d E =-.177228E+04  mag=     3.0000
   2 F= -.17723075E+04 E0= -.17723075E+04  d E =-.177231E+04  mag=     3.0000
   3 F= -.17723088E+04 E0= -.17723088E+04  d E =-.177231E+04  mag=     3.0000
   4 F= -.17723095E+04 E0= -.17723095E+04  d E =-.177231E+04  mag=     3.0000
   5 F= -.17723115E+04 E0= -.17723115E+04  d E =-.177231E+04  mag=     3.0000
   6 F= -.17723123E+04 E0= -.17723123E+04  d E =-.177231E+04  mag=     3.0000
   7 F= -.17723136E+04 E0= -.17723136E+04  d E =-.177231E+04  mag=     3.0000
   8 F= -.17723116E+04 E0= -.17723116E+04  d E =-.177231E+04  mag=     3.0000
   9 F= -.17723138E+04 E0= -.17723138E+04  d E =-.177231E+04  mag=     3.0000
  10 F= -.17723113E+04 E0= -.17723113E+04  d E =-.177231E+04  mag=     3.0000
  11 F= -.17723145E+04 E0= -.17723145E+04  d E =-.177231E+04  mag=     3.0000
  12 F= -.17723133E+04 E0= -.17723133E+04  d E =-.177231E+04  mag=     3.0000
   1 F= -.17723153E+04 E0= -.17723153E+04  d E =-.251040E-34  mag=     3.0000

  free  energy   TOTEN  =     -1772.31526662 eV
  energy  without entropy=    -1772.31526662  energy(sigma->0) =    -1772.31526662
```

The difference from the perfect cell is −1772.3153 − (−1775.9365) = 3.621 eV. So the formation energy changes by (3.621) − (3.630) = −0.01 eV. The relaxation took 137 min of wall time on 60 CPU cores.

The tables and diagrams keep the smaller cell's energies, so that all the defects are treated alike.

### Equilibrium

A charge state's concentration is its sites per cm³ times exp(−E_f/kT), held below the number of sites, which a defect's charges share, and the Fermi level is where all charges cancel. Different defects don't compete for a site. Only the chosen site and its equivalents are counted. The entropy of vibrations and of spins is left out, as are clusters of defects. Free carriers follow Boltzmann's statistics in one parabolic valley, whose mass comes from the curvatures along x, y and z at the band's very edge. Those are taken from the calculation that relaxed the crystal with no Hubbard term. In a band this undercounts the states, and so the carriers, if there are several valleys, other bands near the edge, or a heavy direction between the axes. For holes the inverse masses along x, y and z are 0.010, 0.010 and 0.010, of which any under 0.02 in size counts as that, so the mass is (1² × 50.00 × 50.00 × 50.00)^(1/3) = 50.00, where the first factor is the edge's degeneracy. For electrons the inverse masses along x, y and z are −0.003, 0.000 and 0.000, of which any under 0.02 in size counts as that, so the mass is (2² × 50.00 × 50.00 × 50.00)^(1/3) = 79.37, where the first factor is the edge's degeneracy. A band then offers 2(2πmkT/h²)^(3/2) states, but a level of single ions no more than one for each ion on its site and the equivalent ones. At 600 K that is 1.3×10²¹ cm⁻³ for holes and 1.3×10²¹ cm⁻³ for electrons. The temperatures are chosen to show the trend, and aren't a recipe for growth. The crystal may not survive the higher ones.

#### F-rich

|  | 450 K | 600 K | 750 K | 900 K | E_f at 600 K (eV) |
|---|---|---|---|---|---|
| Fermi level (eV) | 0.40 | 0.40 | 0.40 | 0.40 |  |
| Ga-on-Cr antisite at 0 (cm⁻³) | 6.9×10²⁰ | 6.8×10²⁰ | 6.8×10²⁰ | 6.7×10²⁰ | 0.00 |
| Cr-on-Ga antisite at 0 (cm⁻³) | 6.5×10¹⁹ | 1.3×10²⁰ | 1.9×10²⁰ | 2.4×10²⁰ | 0.11 |
| Ca-on-Cr antisite at −1 (cm⁻³) | 4.6×10¹⁶ | 5.9×10¹⁷ | 2.8×10¹⁸ | 7.7×10¹⁸ | 0.40 |
| Ca vacancy at −2 (cm⁻³) | 2.9×10¹⁰ | 1.4×10¹³ | 5.4×10¹⁴ | 6.2×10¹⁵ | 0.95 |
| O interstitial at 0 (cm⁻³) | 1.2×10⁶ | 7.0×10⁹ | 1.3×10¹² | 4.0×10¹³ | 1.34 |
| O-on-F antisite at 0 (cm⁻³) | under 1 | 9.1×10¹ | 6.2×10⁵ | 2.2×10⁸ | 2.28 |
| Free holes (cm⁻³) | 4.6×10¹⁶ | 5.9×10¹⁷ | 2.8×10¹⁸ | 7.7×10¹⁸ |  |
| Free electrons (cm⁻³) | 3.0×10⁸ | 4.3×10¹¹ | 3.4×10¹³ | 6.3×10¹⁴ |  |
| Fermi level after cooling to 300 K (eV) | 0.27 | 0.20 | 0.16 | 0.13 |  |
| Free holes after cooling (cm⁻³) | 4.6×10¹⁶ | 5.9×10¹⁷ | 2.8×10¹⁸ | 7.7×10¹⁸ |  |
| Free electrons after cooling (cm⁻³) | under 1 | under 1 | under 1 | under 1 |  |

The neutrality was solved again 300 times, with each formation energy drawn independently from its error bar. The middle 68% of those put the Fermi level at 600 K at 0.35 to 0.44 eV and the Ga-on-Cr antisite at 0 at 6.2×10²⁰ to 7.4×10²⁰ cm⁻³, and after cooling gave 2.8×10¹⁷ to 1.5×10¹⁸ free holes and under 1 free electrons per cm³.

When F-rich, the Ga-on-Cr antisite at 0 fills 52% of the sites equivalent to its own at 600 K, which is beyond the dilute limit, so the figures only show that such disorder is easy.

#### F-poor

|  | 450 K | 600 K | 750 K | 900 K | E_f at 600 K (eV) |
|---|---|---|---|---|---|
| Fermi level (eV) | 0.76 | 0.76 | 0.76 | 0.76 |  |
| Ga-on-Cr antisite at 0 (cm⁻³) | 6.5×10²⁰ | 6.5×10²⁰ | 6.5×10²⁰ | 6.5×10²⁰ | 0.00 |
| Cr-on-Ga antisite at 0 (cm⁻³) | 7.4×10¹⁹ | 1.4×10²⁰ | 2.0×10²⁰ | 2.6×10²⁰ | 0.11 |
| O-on-F antisite at 0 (cm⁻³) | 2.5×10⁸ | 3.8×10¹¹ | 3.1×10¹³ | 5.7×10¹⁴ | 1.14 |
| Ca-on-Cr antisite at −1 (cm⁻³) | 7.9×10⁷ | 1.6×10¹¹ | 1.5×10¹³ | 3.2×10¹⁴ | 1.18 |
| O interstitial at 0 (cm⁻³) | 1.2×10⁶ | 7.0×10⁹ | 1.3×10¹² | 4.0×10¹³ | 1.34 |
| F vacancy at +1 (cm⁻³) | under 1 | 8.8×10³ | 2.4×10⁷ | 4.7×10⁹ | 2.04 |
| Ca vacancy at −2 (cm⁻³) | under 1 | 1.1×10⁰ | 1.8×10⁴ | 1.1×10⁷ | 2.51 |
| Free holes (cm⁻³) | 3.7×10¹² | 5.1×10¹⁴ | 9.7×10¹⁵ | 7.0×10¹⁶ |  |
| Free electrons (cm⁻³) | 3.7×10¹² | 5.1×10¹⁴ | 9.7×10¹⁵ | 7.0×10¹⁶ |  |
| Fermi level after cooling to 300 K (eV) | 0.76 | 0.59 | 0.47 | 0.39 |  |
| Free holes after cooling (cm⁻³) | 2.4×10⁸ | 1.6×10¹¹ | 1.5×10¹³ | 3.2×10¹⁴ |  |
| Free electrons after cooling (cm⁻³) | 1.6×10⁸ | 2.4×10⁵ | 2.5×10³ | 1.2×10² |  |

The neutrality was solved again 300 times, with each formation energy drawn independently from its error bar. The middle 68% of those put the Fermi level at 600 K at 0.76 eV and the Ga-on-Cr antisite at 0 at 5.9×10²⁰ to 7.1×10²⁰ cm⁻³, and after cooling gave 3.5×10¹⁰ to 9.9×10¹¹ free holes and 3.9×10⁴ to 1.1×10⁶ free electrons per cm³.

When F-poor, the Ga-on-Cr antisite at 0 fills 50% of the sites equivalent to its own at 600 K, which is beyond the dilute limit, so the figures only show that such disorder is easy.

In cooling, each kind of defect keeps the number that it had when hot, and only its charge changes.

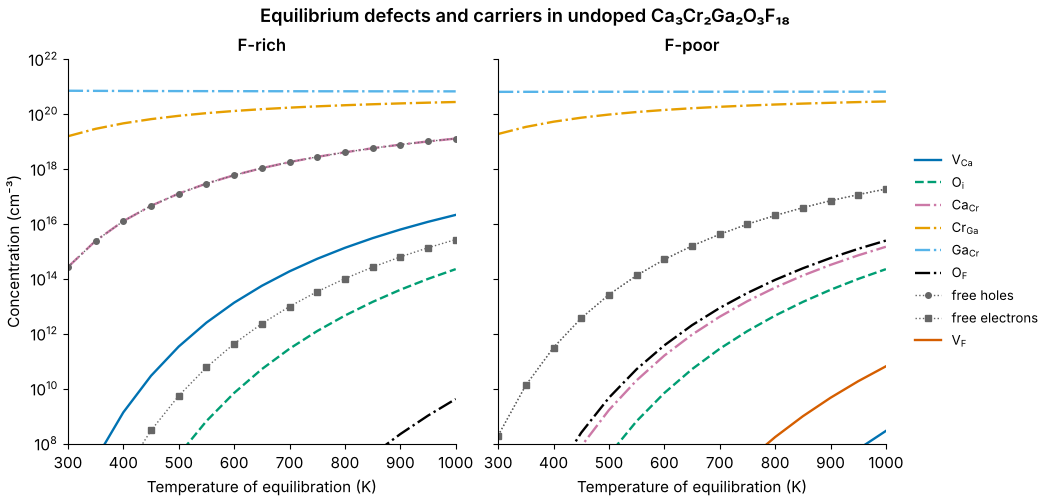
The concentrations of defects, summed over their charge states, and of carriers, if the crystal reaches equilibrium at each temperature. The formation energies and chemical potentials are those at 0 K. Two defects that compensate each other have nearly the same curve, so one can hide the other. What stays below the axis is left out.

### Limits on doping

Doping moves the Fermi level towards a band, which makes the defects of opposite sign cheaper, and it stops where one of them costs nothing. Each limit is taken at the point of the chemical potentials' region that favours it most, which a linear programme finds, and which can lie between corners. For p-type doping that is Δμ = −10.90 eV for Ca, −11.35 eV for Cr, −8.79 eV for Ga, 0.09 eV for O and −0.79 eV for F. For n-type doping that is Δμ = −8.61 eV for Ca, −7.91 eV for Cr, −5.36 eV for Ga, 0.09 eV for O and −1.94 eV for F. No native donor forbids p-type doping under the best conditions: the first, the F vacancy at +1, would cost nothing only with the Fermi level 2.43 eV inside the band. No native acceptor forbids n-type doping under the best conditions: the first, the Ca-on-Cr antisite at −1, would cost nothing only with the Fermi level 0.42 eV inside the band. This says nothing of whether a suitable dopant exists.

### Limits

The supercell has 112 atoms. In 224 atoms the energy changed by −0.02 eV for the Cr-on-Ga antisite at 0 and −0.01 eV for the Ga-on-Cr antisite at 0. Each kind was calculated on one site, from one start for each charge. Clusters and impurities are left out, so the commonest defect is only that among defects of single atoms. The crystal has covalent O–O bonds, so a defect of a whole bonded group, which wasn't tried, could be cheaper. The diagrams, the sets and the equilibrium lack the Ca vacancy at −1, Ca vacancy at 0, Ca interstitial at +2, Ca interstitial at +1, Ca interstitial at 0, Ca-on-Cr antisite at −4, Ca-on-Cr antisite at −3, Ca-on-Cr antisite at −2, Ca-on-Ga antisite at −1, Ca-on-Ga antisite at 0, Cr vacancy at −6, Cr vacancy at −5, Cr vacancy at −4, Cr vacancy at −3, Cr interstitial at +6, Cr interstitial at +5, Cr interstitial at +4, Cr-on-Ca antisite at +4, Cr-on-Ca antisite at +3, Cr-on-Ca antisite at +2, Cr-on-Ca antisite at +1, Cr-on-Ga antisite at +3, Cr-on-Ga antisite at +2, Cr-on-Ga antisite at +1, Ga vacancy at −3, Ga vacancy at −2, Ga vacancy at −1, Ga vacancy at 0, Ga interstitial at +3, Ga interstitial at +2, Ga interstitial at +1, Ga-on-Ca antisite at +1, Ga-on-Ca antisite at 0, Ga-on-Cr antisite at −3, Ga-on-Cr antisite at −2, Ga-on-Cr antisite at −1, O vacancy at +2, O vacancy at +1, O vacancy at 0, O interstitial at −2, O interstitial at −1, O-on-F antisite at −1, F vacancy at 0, F vacancy at −1, F interstitial at −1, F interstitial at 0, F-on-O antisite at +1 and F-on-O antisite at 0, for which no run reached a usable energy. In 5 of the states that count the energy had nearly stopped falling, but a force of over 0.1 eV/Å was left. The Ca interstitial, Ca-on-Ga antisite, Cr vacancy, Cr interstitial, Cr-on-Ca antisite, Ga vacancy, Ga interstitial, Ga-on-Ca antisite, O vacancy, F interstitial and F-on-O antisite have no usable state. The error bars cover the k-points, the charge correction and the unfinished relaxation, and leave out the cell's size, the functional and any lower minimum that no start found. The gap of 1.53 eV is that of r²SCAN+rVV10+U, against 3.09 eV in HSE06, and the free carriers and doping limits depend on it. Charges beyond those listed weren't tried. Semilocal DFT tends to bind holes on anions too weakly. Self-trapping wasn't tried. The filling of the shells with U wasn't controlled, so part of an energy's change with k may be a change of filling. Spin–orbit coupling is left out. The balance between an ion's charges, and so the levels and chemical potentials, depends on U. Only one of the polymorph's orderings was used, and it stands for orderings with 85% of the weight at 300 K. The ions' moments start with 2 O + 2 Cr up and 2 O + 2 Cr down in the cell of 56 atoms, an order taken from the study of its magnetism. A Hubbard term is added, with U − J = 2.2 eV on the d shell of Cr (fitted so that the shell has HSE06's moment), in the crystal and in every phase that holds that element.

